# Simulated properties of Al3Co2Cu9B2P2Cl36, polymorph S399

The nominal charges in Al3Co2Cu9B2P2Cl36 are Al +3, Co +3, Cu +1, B +3, P +3 and Cl -1. A structure search gave the polymorphs and their orderings their names. “The learned potential” is the interatomic potential of that search. Our DFT code, like VASP, is a plane-wave DFT code. r²SCAN+EpsX is a hybrid whose share of exact exchange is set by the crystal's calculated ε∞. These logs supplement a report on the compound, whose other calculations supply the inputs that aren't derived here.

S399, an ordered state, as relaxed in r²SCAN+rVV10 with no U, in fractional coordinates:
P1; a 11.467, b 11.583, c 11.756, α 67.9, β 65.9, γ 68.3
Al 0.821 0.826 0.822
Al 0.572 0.279 0.941
Al 0.032 0.378 0.732
Co 0.090 0.164 0.316
Co 0.923 0.634 0.270
Cu 0.903 0.120 0.746
Cu 0.481 0.980 0.995
Cu 0.852 0.733 0.525
Cu 0.075 0.346 0.410
Cu 0.140 0.262 0.016
Cu 0.202 0.457 0.156
Cu 0.682 0.565 0.899
Cu 0.228 0.024 0.100
Cu 0.690 0.858 0.394
B 0.370 0.718 0.062
B 0.327 0.923 0.595
P 0.720 0.045 0.338
P 0.477 0.507 0.492
Cl 0.216 0.837 0.042
Cl 0.458 0.781 0.124
Cl 0.476 0.693 0.900
Cl 0.344 0.562 0.180
Cl 0.637 0.952 0.793
Cl 0.900 0.919 0.891
Cl 0.955 0.789 0.641
Cl 0.790 0.647 0.967
Cl 0.034 0.126 0.539
Cl 0.341 0.036 0.650
Cl 0.398 0.925 0.431
Cl 0.245 0.805 0.704
Cl 0.558 0.198 0.327
Cl 0.787 0.090 0.449
Cl 0.855 0.083 0.161
Cl 0.637 0.773 0.608
Cl 0.974 0.306 0.181
Cl 0.263 0.257 0.267
Cl 0.317 0.139 0.907
Cl 0.145 0.960 0.307
Cl 0.387 0.409 0.924
Cl 0.662 0.357 0.015
Cl 0.697 0.259 0.749
Cl 0.558 0.090 0.070
Cl 0.845 0.506 0.710
Cl 0.107 0.447 0.826
Cl 0.167 0.378 0.540
Cl 0.009 0.188 0.840
Cl 0.310 0.624 0.468
Cl 0.543 0.582 0.569
Cl 0.604 0.485 0.325
Cl 0.450 0.339 0.604
Cl 0.725 0.767 0.244
Cl 0.870 0.456 0.424
Cl 0.058 0.610 0.072
Cl 0.019 0.711 0.353
Al has 4 Cl at 2.13–2.17 Å; Co has 4 Cl at 2.24–2.35 Å; Cu has 2 to 4 Cl at 2.16–2.56 Å; B has 3 or 4 Cl at 1.73–1.91 Å; P has 3 or 4 Cl at 1.94–2.05 Å; Cu–P contacts of 2.13 Å; Cu–Cu contacts of 2.51 Å.
By those neighbours, no two Al share an anion; no two Co share an anion; the Cu polyhedra share corners with one another and form isolated groups; no two B share an anion; no two P share an anion. All the bonds between cations and anions together form isolated groups and a three-dimensional network.

A calculation below may use another cell or other axes, or relax the structure again.

## Magnetism of Al3Co2Cu9B2P2Cl36, polymorph S399

These runs look for the magnetic ground state. They fix a Hubbard U, try several fillings of the open shells, and go on to compare spin orders where there are any to compare.

Starting structure, polymorph S399, as r²SCAN+rVV10 relaxed it
atoms  volume (Å³ an atom)
54     23.635

Our DFT code, linear response in r²SCAN+U, polymorph S399, in a first state, with U in = Co 4.0 eV, cell repeated 1×1×1
Crystal: 54 atoms, lattice volume = 1276.293 Å³
Co (atom 43 and its equivalents): n₀ = 7.2991, χ₀ = -0.1198 eV⁻¹, χ = -0.0783 eV⁻¹, U = 4.425 eV
Co (atom 44 and its equivalents): n₀ = 7.2751, χ₀ = -0.0965 eV⁻¹, χ = -0.0682 eV⁻¹, U = 4.303 eV

Our DFT code, linear response in r²SCAN+U, polymorph S399, in the lowest state of the search below, with U in = Co 4.36 eV, cell repeated 1×1×1
Crystal: 54 atoms, lattice volume = 1276.293 Å³
Co (atom 43 and its equivalents): n₀ = 7.2867, χ₀ = -0.1122 eV⁻¹, χ = -0.0751 eV⁻¹, U = 4.396 eV
Co (atom 44 and its equivalents): n₀ = 7.2643, χ₀ = -0.0909 eV⁻¹, χ = -0.0655 eV⁻¹, U = 4.277 eV

U by element, polymorph S399. The U used comes from the state before the last search, as the mean over that element's sites, and the last column is how far it moves when recalculated in that search's lowest state
element  U used (eV)  from             change (eV)
Co       4.36         linear response  -0.02

Occupation-matrix control in r²SCAN+U, polymorph S399, Co with 7 electrons: 12 of 12 starts converged (the shell has 10 high-spin fillings), and the lowest 10 are listed
start                            above lowest (eV an ion)  gap (eV)  moments (μB)
↑ z2 xz yz x2-y2 xy, ↓ z2 x2-y2  0.0000                    1.16      Co +2.59,+2.61
↑ z2 xz yz x2-y2 xy, ↓ x2-y2 xy  0.0000                    1.16      Co +2.59,+2.61
↑ z2 xz yz x2-y2, ↓ z2 xz x2-y2  0.0004                    1.16      Co +2.59,+2.61
↑ z2 xz yz x2-y2 xy, ↓ z2 yz     0.2980                    1.15      Co +2.62,+2.64
↑ z2 xz yz x2-y2 xy, ↓ yz x2-y2  0.2986                    1.15      Co +2.62,+2.64
↑ z2 xz yz x2-y2 xy, ↓ z2 xz     0.3219                    1.18      Co +2.62,+2.64
↑ z2 xz yz x2-y2 xy, ↓ xz x2-y2  0.3220                    1.18      Co +2.62,+2.64
↑ z2 xz yz x2-y2 xy, ↓ z2 xy     0.4797                    1.19      Co +2.63,+2.65
↑ z2 xz yz x2-y2, ↓ z2 yz x2-y2  0.5225                    1.19      Co +2.59,+0.95
↑ z2 xz yz x2-y2 xy, ↓ xz yz     0.7924                    1.18      Co +2.61,+2.64

Our DFT code, U-ramping in r²SCAN+U, polymorph S399 (some columns)
ramp step   1: up U = 0.0000 eV  F+E_penalty+E_count = -112457.60788877 eV  (n_scf = 32, accepted)
ramp step   2: up U = 0.2500 eV  F+E_penalty+E_count = -112457.49648119 eV  (n_scf = 16, accepted)
ramp step   3: up U = 0.5000 eV  F+E_penalty+E_count = -112457.38748815 eV  (n_scf = 17, accepted)
ramp step   4: up U = 1.0000 eV  F+E_penalty+E_count = -112457.17662508 eV  (n_scf = 19, accepted)
ramp step   5: up U = 1.5000 eV  F+E_penalty+E_count = -112456.97507026 eV  (n_scf = 20, accepted)
ramp step   6: up U = 2.2500 eV  F+E_penalty+E_count = -112456.68970777 eV  (n_scf = 22, accepted)
ramp step   7: up U = 3.0000 eV  F+E_penalty+E_count = -112456.42403159 eV  (n_scf = 24, accepted)
ramp step   8: up U = 3.7500 eV  F+E_penalty+E_count = -112456.17722635 eV  (n_scf = 26, accepted)
ramp step   9: up U = 4.3600 eV  F+E_penalty+E_count = -112455.98979015 eV  (n_scf = 25, accepted)

The routes to the ground state at that U, polymorph S399. Each is named for its start, which the run is free to leave. The fillings tried have the nominal charge's count of electrons, or one within an electron of it. Where none of them beat the state that the search began with, an element's lowest filling is that state's
route                          E (eV)         gap (eV)  moments (μB)
lowest of all                  -112455.98979  1.161     Co +2.59,+2.61
each element's lowest filling  -112455.98977  1.164     Co +2.59,+2.61
Our code's search              -112455.98977  1.161     Co +2.59,+2.61
U-ramping                      -112455.98979  1.161     Co +2.59,+2.61

Unlike fillings after relaxation of the cell and atoms in r²SCAN+U+D4, polymorph S399. The spin orders are calculated on filling 1
state      atoms  volume (Å³ an atom)  space group  E (eV)         gap (eV)  moments (μB)
filling 1  54     24.392               P1           -112460.70354  1.136     Co +2.62,+2.64
filling 2  54     24.265               P1           -112460.22784  1.085     Co +2.65,+2.68

The same in HSE06+D4, polymorph S399
state      E (eV)         gap (eV)  moments (μB)
filling 1  -112250.30776  2.524     Co +2.59,+2.60
filling 2  -112250.12128  2.478     Co +2.61,+2.62

The primitive cell to which the supercells and wavevectors below refer, and its spins, polymorph S399
a =  11.5620  -0.0262  -0.0137  (Å; length 11.562)
b =   4.3105  10.8725  -0.0217  (Å; length 11.696)
c =   4.9615   2.9340  10.4583  (Å; length 11.942)
element  fractional position   moment (μB)
Co       0.0916 0.1647 0.3199  +2.62
Co       0.9238 0.6370 0.2698  +2.64

Collinear spin orders in r²SCAN+U, polymorph S399: the lowest 12 of 12, each against parallel spins in its own supercell (rows of the matrix on the primitive cell)
supercell    spins  above parallel (meV a primitive cell)  gap (eV)
101/010/002  uudd   -0.612                                 1.15
100/010/002  uddu   -0.610                                 1.15
100/010/001  ud     -0.607                                 1.15
200/010/001  uudd   -0.605                                 1.15
101/011/002  uudd   -0.393                                 1.15
100/020/001  uddu   -0.391                                 1.15
100/011/002  uddu   -0.388                                 1.15
101/011/002  uddu   -0.236                                 1.14
100/020/001  uudd   -0.216                                 1.15
100/010/002  uudd   -0.006                                 1.14
101/010/002  uddu   -0.003                                 1.14
200/010/001  uddu   -0.000                                 1.14

The order that is called the lowest from here on, polymorph S399
ud in 100/010/001
It lies 0.005 meV a primitive cell above uudd in 101/010/002, and is taken because a near-tie goes to the earlier supercell in a fixed list, and to parallel spins.

Heisenberg fit, E = −Σ J s·s′ over pairs of unit spins within 11.04 Å, polymorph S399: 12 orders, rms energy 0.413 meV, rms miss of an order that is left out 0.008 meV
pair   distance (Å)  pairs a cell  J (meV)  error (meV)
Co–Co  5.02–5.02     1             -0.194   0.002
Co–Co  7.40–7.40     1             -0.111   0.002
Co–Co  9.25–9.25     1             0.000    0.002
Co–Co  10.39–10.39   1             -0.000   0.002

Our DFT code, HSE06, polymorph S399, the lowest order, run in supercell 100/010/002
Crystal: 108 atoms, lattice volume = 2634.378 Å³
Magnetization: 0.0000 μB (482.0000 up, 482.0000 down)
Absolute magnetization: 12.2622 μB (∫|ρ↑−ρ↓|, with the PAW one-centre terms)
E sigma→0 (E₀):  -224480.035607 eV

Our DFT code, HSE06, polymorph S399, a rival (uddu in 100/010/002), run in supercell 100/010/002
Crystal: 108 atoms, lattice volume = 2634.378 Å³
Magnetization: 0.0000 μB (482.0000 up, 482.0000 down)
Absolute magnetization: 12.2619 μB (∫|ρ↑−ρ↓|, with the PAW one-centre terms)
E sigma→0 (E₀):  -224480.035618 eV

That rival above the lowest order, polymorph S399. It is the closest among the orders that fit one supercell with the lowest, kept their moments before the hybrid and differ from it in the fitted pairs' alignments. The hybrid's difference is rounded to a hundredth of a meV
functional  meV a primitive cell
r²SCAN+U    -0.002
HSE06       -0.010
other orders that lie below that rival in r²SCAN+U and weren't run in HSE06: 1, the nearest within 0.005 meV of the lowest

Classical Monte Carlo on the fitted couplings, without anisotropy, polymorph S399. The order parameter m is the root of the spins' share in their strongest wavevector, and the other columns are the largest cell's. χ is from the net moment's mean square with nothing subtracted, so in a cell with a net moment it grows with the cell
T (K)   m, 432 spins  m, 1280 spins  m, 4032 spins  C (k_B a spin)  χ (μB/T a spin)  net moment / saturation  wavevector
0.0236  0.425         0.257          0.224          0.90            0.463            0.001                    0.429 0 0.583
0.0314  0.351         0.266          0.217          1.16            0.45             0.001                    0.429 0 0.667
0.0416  0.349         0.261          0.193          1.02            0.443            0.002                    0.5 0 0.083
0.0553  0.337         0.239          0.189          1.15            0.433            0.002                    0.429 0 0.167
0.0733  0.346         0.247          0.168          1.04            0.477            0.002                    0.357 0 0.75

Peaks in that Monte Carlo, polymorph S399
spins  peak of m's variance (K)  maximum of smoothed C (K)  its height (k_B a spin)
432    0.03                      0.16                       1.02
1280   0.11                      0.149                      1.08
4032   0.03                      0.16                       1.15
peak of m's variance for 8 sets of couplings drawn from the fit's errors, each cooled through half as many temperatures, 432 spins (K): 0.14, 0.06, 0.04, 0.05, 0.03, 0.05, 0.04, 0.13
their standard deviation (K): 0.04
m at the lowest temperature (0.0236 K), from the smallest cell to the largest: 0.425, 0.257, 0.224
the largest cell's strongest wavevector at the 4 temperatures below the peak: 0.429 0 0.583 at 1; 0.429 0 0.667 at 1; 0.429 0 0 at 1; 0.429 0 0.083 at 1
its highest m there: 0.246, too low to establish an order with one wavevector

The lowest order after its own relaxation in r²SCAN+U+D4, polymorph S399
state         atoms  volume (Å³ an atom)  space group  E (eV)         gap (eV)  moments (μB)
lowest order  54     24.392               P1           -112460.70414  1.146     Co +2.62,-2.64



Our DFT code, the lowest of the runs with spin–orbit coupling, polymorph S399. Fully relativistic potentials give this energy a zero of its own.
r²SCAN+U gives a shell that isn't half full too little orbital moment, in an f shell by several times, so its orbital and total moments here are unreliable
Magnetization: |M| = 0.0003 μB,  M = (-0.0001, +0.0002, -0.0002) μB
E sigma→0 (E₀):  -112424.447269 eV
--- Hubbard shell moments (per corrected site; Tr N in electrons; μ in μ_B) ---
  shell 0 (Co): Tr N=7.2651  μ_S=(+0.4456, +0.2552, +2.6546)  μ_L=(+0.0193, +0.0074, +0.0977)  μ=(+0.4649, +0.2625, +2.7523)
  shell 1 (Co): Tr N=7.2485  μ_S=(-0.4488, -0.2571, -2.6739)  μ_L=(-0.0156, -0.0092, -0.0977)  μ=(-0.4644, -0.2663, -2.7716)

Classical Monte Carlo on the fitted couplings, with an anisotropy of 0.0000, 0.0265, 0.1459 meV a spin (the principal values over the cell's 2 spins), polymorph S399. The order parameter m is the root of the spins' share in their strongest wavevector, and the other columns are the largest cell's. χ is from the net moment's mean square with nothing subtracted, so in a cell with a net moment it grows with the cell
T (K)  m, 432 spins  m, 1280 spins  m, 4032 spins  C (k_B a spin)  χ (μB/T a spin)  net moment / saturation  wavevector
0.115  0.394         0.374          0.234          1.06            0.363            0.002                    0.214 0 0.667
0.152  0.389         0.368          0.230          1.04            0.385            0.003                    0.214 0 0.667
0.203  0.381         0.360          0.225          1.08            0.348            0.003                    0.214 0 0.667
0.271  0.371         0.376          0.217          1.00            0.353            0.004                    0.214 0 0.667
0.36   0.423         0.267          0.254          1.68            0.362            0.004                    0.357 0 0.5
0.48   0.333         0.245          0.149          1.62            0.387            0.005                    0.5 0 0.333
0.64   0.280         0.179          0.111          1.32            0.451            0.006                    0.143 0 0.583
0.852  0.215         0.139          0.084          1.08            0.502            0.008                    0.071 0 0.417
1.14   0.183         0.117          0.071          0.73            0.484            0.009                    0.286 0 0.167

Peaks in that Monte Carlo, polymorph S399
spins  peak of m's variance (K)  maximum of smoothed C (K)  its height (k_B a spin)
432    0.39                      0.595                      1.81
1280   0.49                      0.447                      1.74
4032   0.38                      0.516                      1.70
peak of m's variance for 8 sets of couplings drawn from the fit's errors, each cooled through half as many temperatures, 432 spins (K): 0.44, 0.39, 0.51, 0.33, 0.58, 0.44, 0.5, 0.45
their standard deviation (K): 0.08
m at the lowest temperature (0.0236 K), from the smallest cell to the largest: 0.405, 0.385, 0.241
the largest cell's strongest wavevector at the 39 temperatures below the peak: 0.214 0 0.667 at 35; 0.5 0 0.417 at 3; 0.357 0 0.5 at 1
its highest m there: 0.254, too low to establish an order with one wavevector

Our DFT code, high-frequency dielectric tensor by linear response in HSE06, polymorph S399, and the hybrid's share of exact exchange
  2.832    0.042   -0.045
  0.042    2.981    0.034
 -0.045    0.034    2.920
3 / trace = 3 / 8.733 = 0.344

On the structure relaxed in r2SCAN+EpsX+D4, polymorph S399 (54 atoms, P1, 24.543 Å³ an atom). The gaps are between the points of a coarse k-mesh, and so are upper limits
method and order                E (eV)         gap (eV)  net moment (μB)  moments (μB)
r2SCAN+EpsX+D4, lowest order    -112427.44227  4.657     0.0              Co +2.67,-2.68
r2SCAN+EpsX+D4, parallel spins  -112427.44201  4.654     6.0              Co +2.67,+2.68
HSE06+D4, lowest order          -112250.42603  2.689     0.0              Co +2.58,-2.59

The lowest order's own cell after that relaxation, and its moments over 0.3 μB, polymorph S399
a =  11.5443   0.0112   0.0204  (Å; length 11.544)
b =   4.3390  10.9055   0.0317  (Å; length 11.737)
c =   4.9944   2.9945  10.5466  (Å; length 12.048)
element  fractional position   moment (μB)
Co       0.0953 0.1635 0.3221  +2.67
Co       0.9208 0.6370 0.2682  -2.68

### Limits

An order is the lowest only among the collinear ones that were tried, and on the one state of the open shells that they started from. Any temperature is for classical spins with fitted couplings. For an open f shell that isn't half filled, those leave out the shell's large anisotropy, and the temperature is no prediction.

## Charges and bonding of Al3Co2Cu9B2P2Cl36 in polymorph S399

It is one ordered structure, in space group P1.

Bader's analysis divides space at the surfaces across which the electron density has no gradient, so that each nucleus has a basin. The basins were found in the density of all electrons, rebuilt from the projector-augmented waves, with the weights of Yu and Trinkle in critic2. The smooth valence density was then added up in them, since a grid can't resolve the cusps at the nuclei.

The cell has 54 atoms, and these vectors in Å, which fix the axes x, y and z and all fractional coordinates: a₁ = (11.4669, -0.0071, -0.0721); a₂ = (4.2927, 10.7580, -0.0671); a₃ = (4.8724, 2.8863, 10.3020). The density is that of r²SCAN+rVV10 in VASP at 600 eV, on a 2×2×2 mesh of k-points, and is tabulated on a grid of 192×200×200 points. A Hubbard U − J of 2.7 eV on the d shell of Co is added, as calculated in VASP for this composition, chosen within the range tried to match HSE06's moment, and the structure is kept as it was relaxed, without a U and with the relaxation's own spins. The spins are in the lowest collinear order that was found for a cell of 54 atoms, with opposed sublattices.

```
       N       E                     dE             d eps       ncg     rms          rms(c)
DAV:   1     0.544517167124E+04    0.54452E+04   -0.18406E+05 10120   0.184E+03
DAV:   2     0.752989822772E+03   -0.46922E+04   -0.44671E+04 12752   0.628E+02
DAV:   3    -0.351150481997E+03   -0.11041E+04   -0.10386E+04 15800   0.315E+02
DAV:   4    -0.528951024199E+03   -0.17780E+03   -0.17225E+03 16384   0.160E+02
DAV:   5    -0.551460299462E+03   -0.22509E+02   -0.21844E+02 15200   0.563E+01
DAV:   6    -0.555833145731E+03   -0.43728E+01   -0.42548E+01 16384   0.266E+01    0.490E+01
DAV:   7    -0.436918959954E+03    0.11891E+03   -0.20130E+02 15616   0.166E+02    0.555E+01
DAV:   8    -0.433363169011E+03    0.35558E+01   -0.62198E+01 15488   0.145E+02    0.340E+01
DAV:   9    -0.433965696428E+03   -0.60253E+00   -0.83977E+00 15976   0.378E+01    0.360E+01
DAV:  10    -0.433349061209E+03    0.61664E+00   -0.17728E+00 15152   0.381E+01    0.262E+01
DAV:  11    -0.433723339768E+03   -0.37428E+00   -0.59633E+00 15400   0.373E+01    0.183E+01
DAV:  12    -0.433774328815E+03   -0.50989E-01   -0.50676E+00 15440   0.245E+01    0.131E+01
DAV:  13    -0.433351314947E+03    0.42301E+00   -0.21752E+00 15440   0.277E+01    0.590E+00
DAV:  14    -0.433703701520E+03   -0.35239E+00   -0.74487E-01 15792   0.746E+00    0.590E+00
DAV:  15    -0.433623122441E+03    0.80579E-01   -0.84454E-02 16176   0.179E+00    0.600E+00
DAV:  16    -0.433708893556E+03   -0.85771E-01   -0.18772E-02 16152   0.167E+00    0.588E+00
DAV:  17    -0.434404611502E+03   -0.69572E+00   -0.73296E-01 15992   0.158E+01    0.503E+00
DAV:  18    -0.434864398236E+03   -0.45979E+00   -0.60201E-01 16056   0.171E+01    0.361E+00
DAV:  19    -0.435016821768E+03   -0.15242E+00   -0.23416E-01 15664   0.793E+00    0.234E+00
DAV:  20    -0.435055759148E+03   -0.38937E-01   -0.10619E-01 16176   0.819E+00    0.174E+00
DAV:  21    -0.435098865020E+03   -0.43106E-01   -0.66043E-02 16008   0.386E+00    0.134E+00
DAV:  22    -0.435129262636E+03   -0.30398E-01   -0.41063E-02 16352   0.314E+00    0.136E+00
DAV:  23    -0.435148553375E+03   -0.19291E-01   -0.14364E-02 16216   0.176E+00    0.132E+00
DAV:  24    -0.435164544446E+03   -0.15991E-01   -0.72305E-03 15912   0.200E+00    0.120E+00
DAV:  25    -0.435211531307E+03   -0.46987E-01   -0.75218E-02 16032   0.538E+00    0.105E+00
DAV:  26    -0.435237256121E+03   -0.25725E-01   -0.25041E-02 16000   0.210E+00    0.980E-01
DAV:  27    -0.435262495745E+03   -0.25240E-01   -0.27057E-02 15944   0.330E+00    0.935E-01
DAV:  28    -0.435299182789E+03   -0.36687E-01   -0.99278E-02 15792   0.557E+00    0.864E-01
DAV:  29    -0.435315161634E+03   -0.15979E-01   -0.14472E-02 15632   0.122E+00    0.837E-01
DAV:  30    -0.435326350806E+03   -0.11189E-01   -0.78181E-03 14920   0.158E+00    0.798E-01
DAV:  31    -0.435343260100E+03   -0.16909E-01   -0.36905E-02 15696   0.398E+00    0.701E-01
DAV:  32    -0.435349440221E+03   -0.61801E-02   -0.11271E-01 15928   0.650E+00    0.542E-01
DAV:  33    -0.435372262596E+03   -0.22822E-01   -0.17204E-02 15360   0.102E+00    0.445E-01
DAV:  34    -0.435374890962E+03   -0.26284E-02   -0.43285E-03 15688   0.160E+00    0.354E-01
DAV:  35    -0.435376532817E+03   -0.16419E-02   -0.53448E-03 15592   0.148E+00    0.265E-01
DAV:  36    -0.435377444339E+03   -0.91152E-03   -0.17486E-03 14848   0.921E-01    0.210E-01
DAV:  37    -0.435377771867E+03   -0.32753E-03   -0.14292E-03 13104   0.838E-01    0.171E-01
DAV:  38    -0.435378001658E+03   -0.22979E-03   -0.74899E-04 12088   0.659E-01    0.126E-01
DAV:  39    -0.435378075366E+03   -0.73708E-04   -0.38044E-04 11600   0.507E-01    0.861E-02
DAV:  40    -0.435378042327E+03    0.33039E-04   -0.23067E-04 10016   0.318E-01    0.719E-02
DAV:  41    -0.435377995482E+03    0.46844E-04   -0.76597E-04 11944   0.560E-01    0.494E-02
DAV:  42    -0.435378108605E+03   -0.11312E-03   -0.14718E-04  9520   0.196E-01    0.417E-02
DAV:  43    -0.435378103984E+03    0.46214E-05   -0.32021E-05  6784   0.122E-01
   1 F= -.43537810E+03 E0= -.43537810E+03  d E =-.152118E-40  mag=    -0.0026
```

This is critic2's table, with the atoms in order of atomic number. Volumes are in bohr³, each of 0.14818 Å³. The last column has the valence electrons in each basin, and the columns cp, ncp and mult, which label the sites, aren't used. Nor are Pop and Lap, the sums of the whole density and its Laplacian, which the cusps spoil.

```
* Integrated atomic properties
# Integrable properties 1 to 4
# Id   cp   ncp   Name  Z   mult     Volume            Pop             Lap          electrons
  1    1    1      B    5   --   1.78261899E+01  2.99491150E+00 -2.02921952E-01  9.95481529E-01
  2    2    2      B    5   --   1.99098214E+01  2.91512670E+00  2.35672371E-01  9.18982187E-01
  3    3    3      Al   13  --   3.19125359E+01  1.04833612E+01  4.94813345E-01  6.09446505E-01
  4    4    4      Al   13  --   3.21021103E+01  1.07449482E+01 -1.29809314E-01  6.10288572E-01
  5    5    5      Al   13  --   3.18573856E+01  1.05776189E+01  5.71945173E-01  6.09871524E-01
  6    6    6      P    15  --   8.36306244E+01  1.33924402E+01  4.69961743E-01  3.36604045E+00
  7    7    7      P    15  --   4.37900482E+01  1.19905017E+01 -1.16728246E-03  2.19624818E+00
  8    8    8      Cl   17  --   2.03804477E+02  1.73529290E+01 -2.22369212E-01  7.67857248E+00
  9    9    9      Cl   17  --   1.81069333E+02  1.82187557E+01  5.16157426E-01  7.65391876E+00
  10   10   10     Cl   17  --   1.80420378E+02  1.75285362E+01  3.00131760E-01  7.66249550E+00
  11   11   11     Cl   17  --   1.91983476E+02  1.76658354E+01  3.39825916E-01  7.69092724E+00
  12   12   12     Cl   17  --   2.08399002E+02  1.75360680E+01 -6.79282016E-01  7.76465190E+00
  13   13   13     Cl   17  --   2.19053298E+02  1.84716993E+01  5.24042538E-01  7.75070818E+00
  14   14   14     Cl   17  --   2.19622022E+02  1.76956344E+01  1.50970613E+00  7.77681762E+00
  15   15   15     Cl   17  --   2.10839952E+02  1.74761989E+01  2.03898604E+00  7.75353214E+00
  16   16   16     Cl   17  --   1.90346858E+02  1.75451953E+01 -1.08973235E+00  7.64877995E+00
  17   17   17     Cl   17  --   2.25357674E+02  1.76406480E+01 -1.64057950E-01  7.69556983E+00
  18   18   18     Cl   17  --   2.04475705E+02  1.75520076E+01 -1.07859772E+00  7.70180667E+00
  19   19   19     Cl   17  --   2.34545774E+02  1.80653682E+01 -2.99124444E+00  7.68808711E+00
  20   20   20     Cl   17  --   2.07146692E+02  1.73540013E+01 -1.54902353E+00  7.53358386E+00
  21   21   21     Cl   17  --   2.14960969E+02  1.81882208E+01  3.87306185E+00  7.54045919E+00
  22   22   22     Cl   17  --   2.09143113E+02  1.73872401E+01  2.52253246E+00  7.53257730E+00
  23   23   23     Cl   17  --   1.74671365E+02  1.73221547E+01 -2.10637643E-01  7.57616391E+00
  24   24   24     Cl   17  --   2.00890496E+02  1.77107208E+01  4.77665631E-01  7.58455050E+00
  25   25   25     Cl   17  --   1.77262893E+02  1.73175632E+01  1.01113935E+00  7.57920555E+00
  26   26   26     Cl   17  --   1.78785476E+02  1.77593585E+01 -1.49845930E+00  7.55140585E+00
  27   27   27     Cl   17  --   1.96152422E+02  1.77368336E+01 -1.08233284E-01  7.57372909E+00
  28   28   28     Cl   17  --   2.22290652E+02  1.79418393E+01 -2.07788046E+00  7.79388306E+00
  29   29   29     Cl   17  --   2.08979407E+02  1.76687612E+01  3.56223750E+00  7.76576885E+00
  30   30   30     Cl   17  --   2.10432875E+02  1.77536233E+01 -2.20701313E-01  7.76677304E+00
  31   31   31     Cl   17  --   2.09477684E+02  1.91197050E+01 -2.11852188E+00  7.75994430E+00
  32   32   32     Cl   17  --   1.84693888E+02  1.79988736E+01 -7.02644642E-01  7.77037495E+00
  33   33   33     Cl   17  --   2.23796412E+02  1.75911403E+01 -1.32271953E+00  7.77076888E+00
  34   34   34     Cl   17  --   2.09159558E+02  1.79471385E+01 -2.72893167E+00  7.76953855E+00
  35   35   35     Cl   17  --   2.11553014E+02  1.76124874E+01  3.60823387E-01  7.77117958E+00
  36   36   36     Cl   17  --   2.01859175E+02  1.72488900E+01 -5.45036312E-01  7.48733038E+00
  37   37   37     Cl   17  --   1.87943224E+02  1.73520393E+01  8.02894959E-01  7.49052521E+00
  38   38   38     Cl   17  --   2.07484377E+02  1.91753405E+01 -6.07183446E-01  7.49292165E+00
  39   39   39     Cl   17  --   2.06043524E+02  1.74734127E+01  4.58312596E+00  7.49773337E+00
  40   40   40     Cl   17  --   2.08541170E+02  1.74658297E+01 -8.01304990E-01  7.61900309E+00
  41   41   41     Cl   17  --   1.91108775E+02  1.81498772E+01  1.26598443E-01  7.61362291E+00
  42   42   42     Cl   17  --   2.06485919E+02  1.74697749E+01  3.86997989E-02  7.59235208E+00
  43   43   43     Cl   17  --   1.92899846E+02  1.73419765E+01  2.79425152E+00  7.59709155E+00
  44   44   44     Co   27  --   7.95852846E+01  2.52394710E+01 -4.93463423E-01  1.58310388E+01
  45   45   45     Co   27  --   8.16707956E+01  2.73575245E+01 -2.50748625E-01  1.57970740E+01
  46   46   46     Cu   29  --   1.00525978E+02  2.77889951E+01 -1.80031998E+00  1.03371445E+01
  47   47   47     Cu   29  --   9.55329783E+01  2.82494794E+01  8.45753570E-01  1.03680828E+01
  48   48   48     Cu   29  --   9.52685913E+01  2.75678824E+01  3.05295214E-01  1.03875032E+01
  49   49   49     Cu   29  --   8.94512365E+01  2.77469184E+01  2.19343103E-01  1.03975058E+01
  50   50   50     Cu   29  --   1.04377234E+02  2.80236641E+01  1.84338249E-01  1.04120435E+01
  51   51   51     Cu   29  --   9.69168665E+01  2.75894743E+01  9.54465268E-02  1.03946624E+01
  52   52   52     Cu   29  --   1.00733985E+02  3.52108015E+01 -6.66470862E+00  1.03450207E+01
  53   53   53     Cu   29  --   1.00681479E+02  2.80911560E+01  1.22028647E+00  1.04495347E+01
  54   54   54     Cu   29  --   9.54013826E+01  2.79809786E+01  2.34964438E-01  1.04776772E+01
------------------------------------------------------------------------------------------------
  Sum                            8.61285540E+03  1.01278093E+03  3.10418358E-12  4.10000001E+02
```

critic2 took 45.9 s, reading the grids included, with 16 threads (AMD EPYC).

The basins hold 410.000 of the cell's 410 valence electrons, and fill 1276.29 of its 1276.29 Å³. An atom's charge is the valence count that the calculation gives it, less the electrons N in its basin. Its radius is that of a sphere of the basin's volume.

The moments are sums of VASP's spin density in soft-edged spheres round the atoms, as large as can be without overlapping (radii Co 1.02 Å). They miss the spin between the spheres, so they can lie below VASP's projected moments.

| Site | Atoms | Fractional position | Valence | N | Charge (e) | Volume (Å³) | Radius (Å) | Moment in a sphere (μB) |
| --- | --- | --- | --- | --- | --- | --- | --- | --- |
| Al1 | 1 | 0.821 0.826 0.822 | 3 | 0.609 | +2.391 | 4.73 | 1.04 | 0.00 |
| Al2 | 1 | 0.572 0.280 0.941 | 3 | 0.610 | +2.390 | 4.76 | 1.04 | 0.00 |
| Al3 | 1 | 0.032 0.378 0.732 | 3 | 0.610 | +2.390 | 4.72 | 1.04 | 0.00 |
| Co1 | 1 | 0.090 0.164 0.316 | 17 | 15.831 | +1.169 | 11.79 | 1.41 | +2.56 |
| Co2 | 1 | 0.923 0.634 0.270 | 17 | 15.797 | +1.203 | 12.10 | 1.42 | -2.59 |
| Cu1 | 1 | 0.903 0.120 0.746 | 11 | 10.337 | +0.663 | 14.90 | 1.53 | +0.01 |
| Cu2 | 1 | 0.481 0.980 0.995 | 11 | 10.368 | +0.632 | 14.16 | 1.50 | 0.00 |
| Cu3 | 1 | 0.852 0.733 0.525 | 11 | 10.387 | +0.613 | 14.12 | 1.50 | -0.02 |
| Cu4 | 1 | 0.075 0.346 0.410 | 11 | 10.398 | +0.602 | 13.26 | 1.47 | +0.03 |
| Cu5 | 1 | 0.140 0.262 0.016 | 11 | 10.412 | +0.588 | 15.47 | 1.55 | +0.02 |
| Cu6 | 1 | 0.202 0.457 0.156 | 11 | 10.395 | +0.605 | 14.36 | 1.51 | -0.01 |
| Cu7 | 1 | 0.682 0.565 0.899 | 11 | 10.345 | +0.655 | 14.93 | 1.53 | 0.00 |
| Cu8 | 1 | 0.228 0.024 0.100 | 11 | 10.450 | +0.550 | 14.92 | 1.53 | +0.02 |
| Cu9 | 1 | 0.690 0.858 0.394 | 11 | 10.478 | +0.522 | 14.14 | 1.50 | -0.01 |
| B1 | 1 | 0.370 0.718 0.062 | 3 | 0.996 | +2.005 | 2.64 | 0.86 | 0.00 |
| B2 | 1 | 0.327 0.923 0.595 | 3 | 0.919 | +2.081 | 2.95 | 0.89 | 0.00 |
| P1 | 1 | 0.720 0.045 0.338 | 5 | 3.366 | +1.634 | 12.39 | 1.44 | 0.00 |
| P2 | 1 | 0.477 0.507 0.492 | 5 | 2.196 | +2.804 | 6.49 | 1.16 | 0.00 |
| Cl1 | 1 | 0.216 0.837 0.042 | 7 | 7.679 | -0.679 | 30.20 | 1.93 | 0.00 |
| Cl2 | 1 | 0.458 0.781 0.124 | 7 | 7.654 | -0.654 | 26.83 | 1.86 | 0.00 |
| Cl3 | 1 | 0.476 0.693 0.900 | 7 | 7.662 | -0.662 | 26.74 | 1.85 | 0.00 |
| Cl4 | 1 | 0.344 0.562 0.180 | 7 | 7.691 | -0.691 | 28.45 | 1.89 | 0.00 |
| Cl5 | 1 | 0.637 0.952 0.793 | 7 | 7.765 | -0.765 | 30.88 | 1.95 | 0.00 |
| Cl6 | 1 | 0.900 0.919 0.891 | 7 | 7.751 | -0.751 | 32.46 | 1.98 | 0.00 |
| Cl7 | 1 | 0.955 0.789 0.641 | 7 | 7.777 | -0.777 | 32.54 | 1.98 | 0.00 |
| Cl8 | 1 | 0.790 0.647 0.967 | 7 | 7.753 | -0.753 | 31.24 | 1.95 | 0.00 |
| Cl9 | 1 | 0.034 0.126 0.539 | 7 | 7.649 | -0.649 | 28.21 | 1.89 | +0.02 |
| Cl10 | 1 | 0.341 0.036 0.650 | 7 | 7.696 | -0.696 | 33.39 | 2.00 | 0.00 |
| Cl11 | 1 | 0.398 0.925 0.431 | 7 | 7.702 | -0.702 | 30.30 | 1.93 | 0.00 |
| Cl12 | 1 | 0.245 0.805 0.704 | 7 | 7.688 | -0.688 | 34.76 | 2.02 | 0.00 |
| Cl13 | 1 | 0.558 0.198 0.327 | 7 | 7.534 | -0.534 | 30.70 | 1.94 | 0.00 |
| Cl14 | 1 | 0.787 0.090 0.449 | 7 | 7.540 | -0.540 | 31.85 | 1.97 | 0.00 |
| Cl15 | 1 | 0.855 0.083 0.161 | 7 | 7.533 | -0.533 | 30.99 | 1.95 | 0.00 |
| Cl16 | 1 | 0.637 0.772 0.608 | 7 | 7.576 | -0.576 | 25.88 | 1.84 | 0.00 |
| Cl17 | 1 | 0.974 0.306 0.181 | 7 | 7.585 | -0.585 | 29.77 | 1.92 | +0.02 |
| Cl18 | 1 | 0.263 0.257 0.267 | 7 | 7.579 | -0.579 | 26.27 | 1.84 | +0.02 |
| Cl19 | 1 | 0.317 0.139 0.907 | 7 | 7.551 | -0.551 | 26.49 | 1.85 | 0.00 |
| Cl20 | 1 | 0.145 0.960 0.307 | 7 | 7.574 | -0.574 | 29.07 | 1.91 | +0.03 |
| Cl21 | 1 | 0.387 0.409 0.924 | 7 | 7.794 | -0.794 | 32.94 | 1.99 | 0.00 |
| Cl22 | 1 | 0.662 0.357 0.015 | 7 | 7.766 | -0.766 | 30.97 | 1.95 | 0.00 |
| Cl23 | 1 | 0.697 0.259 0.749 | 7 | 7.767 | -0.767 | 31.18 | 1.95 | 0.00 |
| Cl24 | 1 | 0.558 0.090 0.070 | 7 | 7.760 | -0.760 | 31.04 | 1.95 | 0.00 |
| Cl25 | 1 | 0.845 0.506 0.710 | 7 | 7.770 | -0.770 | 27.37 | 1.87 | 0.00 |
| Cl26 | 1 | 0.107 0.447 0.826 | 7 | 7.771 | -0.771 | 33.16 | 1.99 | 0.00 |
| Cl27 | 1 | 0.167 0.378 0.540 | 7 | 7.769 | -0.769 | 30.99 | 1.95 | 0.00 |
| Cl28 | 1 | 0.009 0.188 0.840 | 7 | 7.771 | -0.771 | 31.35 | 1.96 | 0.00 |
| Cl29 | 1 | 0.310 0.624 0.468 | 7 | 7.487 | -0.487 | 29.91 | 1.93 | 0.00 |
| Cl30 | 1 | 0.543 0.582 0.569 | 7 | 7.490 | -0.490 | 27.85 | 1.88 | 0.00 |
| Cl31 | 1 | 0.604 0.485 0.325 | 7 | 7.493 | -0.493 | 30.75 | 1.94 | 0.00 |
| Cl32 | 1 | 0.450 0.339 0.604 | 7 | 7.498 | -0.498 | 30.53 | 1.94 | 0.00 |
| Cl33 | 1 | 0.725 0.767 0.244 | 7 | 7.619 | -0.619 | 30.90 | 1.95 | -0.03 |
| Cl34 | 1 | 0.870 0.456 0.424 | 7 | 7.614 | -0.614 | 28.32 | 1.89 | -0.03 |
| Cl35 | 1 | 0.058 0.610 0.072 | 7 | 7.592 | -0.592 | 30.60 | 1.94 | -0.03 |
| Cl36 | 1 | 0.019 0.711 0.353 | 7 | 7.597 | -0.597 | 28.58 | 1.90 | -0.03 |

For an error bar the charges were found again in r²SCAN+U with lighter settings: 500 eV, a 1×1×1 mesh, a grid of 160×160×162 points and no rVV10.

```
* Integrated atomic properties
# Integrable properties 1 to 4
# Id   cp   ncp   Name  Z   mult     Volume            Pop             Lap          electrons
  1    1    1      B    5   --   1.80477302E+01  3.02949578E+00  5.75333481E-01  1.00573337E+00
  2    2    2      B    5   --   2.01243863E+01  2.91927512E+00  1.94784291E-01  9.27724652E-01
  3    3    3      Al   13  --   3.21214240E+01  1.04680721E+01 -8.08886165E-02  6.14149620E-01
  4    4    4      Al   13  --   3.23390961E+01  1.03603789E+01 -3.83753031E-01  6.15034233E-01
  5    5    5      Al   13  --   3.20963774E+01  1.04137940E+01  4.31246234E-01  6.14791435E-01
  6    6    6      P    15  --   8.33703468E+01  1.35563592E+01  8.70351845E-02  3.36029773E+00
  7    7    7      P    15  --   4.39453007E+01  1.21119652E+01  2.57325934E-02  2.20308239E+00
  8    8    8      Cl   17  --   2.03779867E+02  1.74986253E+01 -9.56065618E-01  7.67703965E+00
  9    9    9      Cl   17  --   1.80993406E+02  1.80205838E+01 -1.49684846E+00  7.65179086E+00
  10   10   10     Cl   17  --   1.80362087E+02  1.82379883E+01 -1.32864673E+00  7.65963931E+00
  11   11   11     Cl   17  --   1.91905965E+02  1.98585144E+01  1.45316865E+00  7.68893915E+00
  12   12   12     Cl   17  --   2.08329487E+02  1.74355500E+01  2.09084924E+00  7.76331232E+00
  13   13   13     Cl   17  --   2.18923655E+02  1.78188989E+01  2.65795930E+00  7.74893324E+00
  14   14   14     Cl   17  --   2.19629870E+02  1.82902035E+01  4.72757166E+00  7.77722983E+00
  15   15   15     Cl   17  --   2.10920043E+02  1.72632148E+01 -2.10306140E-01  7.75258049E+00
  16   16   16     Cl   17  --   1.90247229E+02  1.73275850E+01 -4.76226152E-01  7.65030151E+00
  17   17   17     Cl   17  --   2.25269499E+02  1.72932258E+01  3.55919982E-01  7.69206537E+00
  18   18   18     Cl   17  --   2.04450024E+02  1.75767772E+01  3.13164809E+00  7.69885353E+00
  19   19   19     Cl   17  --   2.34743108E+02  1.88978414E+01  1.74267396E-02  7.68549015E+00
  20   20   20     Cl   17  --   2.07232982E+02  1.77117727E+01  2.09291789E+00  7.53536037E+00
  21   21   21     Cl   17  --   2.15146451E+02  1.75865085E+01 -2.78467606E+00  7.54211038E+00
  22   22   22     Cl   17  --   2.09187910E+02  1.86313354E+01  2.51192553E+00  7.53285020E+00
  23   23   23     Cl   17  --   1.74765036E+02  1.72273930E+01  3.85125104E-01  7.57724598E+00
  24   24   24     Cl   17  --   2.01011921E+02  1.83410260E+01 -1.14097766E+00  7.58471574E+00
  25   25   25     Cl   17  --   1.77395496E+02  1.81380415E+01 -1.32383139E+00  7.58062449E+00
  26   26   26     Cl   17  --   1.78816797E+02  1.81647170E+01 -1.30512196E+00  7.55179479E+00
  27   27   27     Cl   17  --   1.96109910E+02  1.71982811E+01  1.84845594E+00  7.57294980E+00
  28   28   28     Cl   17  --   2.22360163E+02  1.75332600E+01  2.36293542E-01  7.79401467E+00
  29   29   29     Cl   17  --   2.08846043E+02  1.76242929E+01 -4.28594208E-01  7.76432071E+00
  30   30   30     Cl   17  --   2.10408287E+02  1.72286231E+01 -2.01484015E-01  7.76565975E+00
  31   31   31     Cl   17  --   2.09393086E+02  1.73515019E+01 -3.56018286E+00  7.75838017E+00
  32   32   32     Cl   17  --   1.84598216E+02  1.91648393E+01 -3.24601096E+00  7.76975412E+00
  33   33   33     Cl   17  --   2.23699865E+02  1.75175993E+01 -7.12761854E-01  7.77000098E+00
  34   34   34     Cl   17  --   2.09241604E+02  1.73437848E+01  1.87324675E+00  7.76921559E+00
  35   35   35     Cl   17  --   2.11576597E+02  1.78290360E+01 -1.45146346E+00  7.77032392E+00
  36   36   36     Cl   17  --   2.01822050E+02  1.71422949E+01 -4.09488779E+00  7.48489794E+00
  37   37   37     Cl   17  --   1.87825496E+02  1.92571294E+01 -1.98129368E+00  7.48740637E+00
  38   38   38     Cl   17  --   2.07465656E+02  1.70443649E+01  2.42130721E+00  7.49043749E+00
  39   39   39     Cl   17  --   2.05941198E+02  1.83628577E+01 -1.91943118E-01  7.49418580E+00
  40   40   40     Cl   17  --   2.08520000E+02  1.74141762E+01  9.82739219E-02  7.61932315E+00
  41   41   41     Cl   17  --   1.91083938E+02  1.81294407E+01  9.06831121E-01  7.61347890E+00
  42   42   42     Cl   17  --   2.06365504E+02  1.72570776E+01  1.07640760E+00  7.59162099E+00
  43   43   43     Cl   17  --   1.92950674E+02  1.89967932E+01 -1.81088818E+00  7.59712519E+00
  44   44   44     Co   27  --   7.93849972E+01  2.48421920E+01 -7.89313395E-03  1.58285369E+01
  45   45   45     Co   27  --   8.16898673E+01  2.48247687E+01  7.68833875E-01  1.57976245E+01
  46   46   46     Cu   29  --   1.00468553E+02  2.74389410E+01  9.53300313E-01  1.03366229E+01
  47   47   47     Cu   29  --   9.55023977E+01  3.51397074E+01 -4.81691261E+00  1.03674251E+01
  48   48   48     Cu   29  --   9.52888367E+01  2.72203155E+01 -1.11817177E+00  1.03883279E+01
  49   49   49     Cu   29  --   8.93629326E+01  2.72008336E+01 -9.19486547E-01  1.03970373E+01
  50   50   50     Cu   29  --   1.04216497E+02  2.76391075E+01  9.09819668E-01  1.04114059E+01
  51   51   51     Cu   29  --   9.68980129E+01  2.71817346E+01  1.49502147E+00  1.03940045E+01
  52   52   52     Cu   29  --   1.00630287E+02  2.73418623E+01 -1.20005661E-01  1.03446883E+01
  53   53   53     Cu   29  --   1.00630105E+02  2.74521534E+01  1.85307359E+00  1.04499879E+01
  54   54   54     Cu   29  --   9.54191369E+01  2.74330985E+01  9.69812684E-01  1.04795510E+01
------------------------------------------------------------------------------------------------
  Sum                            8.61285540E+03  1.01028921E+03 -6.25766106E-12  4.09999999E+02
```

critic2 took 12.7 s, reading the grids included, with 16 threads (AMD EPYC).

Then they were found with those settings in the hybrid HSE06, with no U.

```
       N       E                     dE             d eps       ncg     rms          rms(c)
DAV:   1    -0.238265590354E+03   -0.23827E+03   -0.71713E+00  1552   0.250E+01    0.984E+00
DAV:   2    -0.238376790275E+03   -0.11120E+00   -0.20556E+00  1696   0.152E+01    0.985E+00
DAV:   3    -0.238357798041E+03    0.18992E-01   -0.27660E-01  1728   0.722E+00    0.838E+00
DAV:   4    -0.238357873852E+03   -0.75811E-04   -0.49258E-02  1568   0.104E+00    0.646E+00
DAV:   5    -0.238353018891E+03    0.48550E-02   -0.58158E-03  1040   0.146E+00    0.483E+00
DAV:   6    -0.238350511605E+03    0.25073E-02   -0.26027E-03   784   0.729E-01    0.360E+00
DAV:   7    -0.238349300539E+03    0.12111E-02   -0.25028E-03   736   0.362E-01    0.269E+00
DAV:   8    -0.238348680479E+03    0.62006E-03   -0.15361E-03   640   0.348E-01    0.201E+00
DAV:   9    -0.238348346361E+03    0.33412E-03   -0.75808E-04   544   0.279E-01    0.150E+00
DAV:  10    -0.238348182262E+03    0.16410E-03   -0.67878E-04   544   0.286E-01    0.112E+00
DAV:  11    -0.238348113392E+03    0.68870E-04   -0.59709E-04   544   0.276E-01    0.836E-01
DAV:  12    -0.238348103625E+03    0.97668E-05   -0.58354E-04   544   0.274E-01    0.624E-01
DAV:  13    -0.238348133314E+03   -0.29689E-04   -0.63698E-04   576   0.264E-01    0.465E-01
DAV:  14    -0.238348165222E+03   -0.31908E-04   -0.42897E-04   544   0.238E-01
   1 F= -.23834817E+03 E0= -.23834817E+03  d E =-.142819E-21  mag=     0.0000
```

```
* Integrated atomic properties
# Integrable properties 1 to 4
# Id   cp   ncp   Name  Z   mult     Volume            Pop             Lap          electrons
  1    1    1      B    5   --   1.80890691E+01  3.03429466E+00  5.50755364E-01  1.01067571E+00
  2    2    2      B    5   --   2.03467977E+01  2.93122869E+00  1.89883373E-01  9.39679056E-01
  3    3    3      Al   13  --   3.26840501E+01  1.04875108E+01 -7.65132659E-02  6.32934519E-01
  4    4    4      Al   13  --   3.28944486E+01  1.03794469E+01 -3.23767817E-01  6.33557318E-01
  5    5    5      Al   13  --   3.26515729E+01  1.04330431E+01  3.76498932E-01  6.33422289E-01
  6    6    6      P    15  --   8.21372372E+01  1.35170165E+01 -4.90940815E-02  3.32147688E+00
  7    7    7      P    15  --   4.37426519E+01  1.21159826E+01  3.80326647E-02  2.20683527E+00
  8    8    8      Cl   17  --   2.04041568E+02  1.74949495E+01 -1.21211596E+00  7.67356733E+00
  9    9    9      Cl   17  --   1.81258318E+02  1.80152982E+01 -1.79740905E+00  7.64649635E+00
  10   10   10     Cl   17  --   1.80449298E+02  1.82308808E+01 -1.54880901E+00  7.65218264E+00
  11   11   11     Cl   17  --   1.92146460E+02  1.98541188E+01  1.36685377E+00  7.68460585E+00
  12   12   12     Cl   17  --   2.08499098E+02  1.74276272E+01  2.37271909E+00  7.75512533E+00
  13   13   13     Cl   17  --   2.18942562E+02  1.78098310E+01  2.40539356E+00  7.73985630E+00
  14   14   14     Cl   17  --   2.19719407E+02  1.82838464E+01  4.83063158E+00  7.77036550E+00
  15   15   15     Cl   17  --   2.10954284E+02  1.72536896E+01 -3.11620169E-01  7.74297268E+00
  16   16   16     Cl   17  --   1.90359894E+02  1.73198828E+01 -7.95489466E-01  7.64221280E+00
  17   17   17     Cl   17  --   2.25427114E+02  1.72891387E+01  2.03438769E-01  7.68792427E+00
  18   18   18     Cl   17  --   2.04672592E+02  1.75731446E+01  3.24757658E+00  7.69527553E+00
  19   19   19     Cl   17  --   2.34867134E+02  1.88935670E+01  1.04463999E-01  7.68103121E+00
  20   20   20     Cl   17  --   2.07297526E+02  1.77120011E+01  2.03203685E+00  7.53646978E+00
  21   21   21     Cl   17  --   2.15468637E+02  1.75862927E+01 -1.65237979E+00  7.54285849E+00
  22   22   22     Cl   17  --   2.09709474E+02  1.86315275E+01  1.31193050E+00  7.53459142E+00
  23   23   23     Cl   17  --   1.75445902E+02  1.72314487E+01  5.11395438E-01  7.58017196E+00
  24   24   24     Cl   17  --   2.01423250E+02  1.83358927E+01 -8.03545801E-01  7.58020666E+00
  25   25   25     Cl   17  --   1.77715926E+02  1.81280399E+01 -1.68361961E+00  7.57081211E+00
  26   26   26     Cl   17  --   1.79237848E+02  1.81565533E+01 -1.01139710E+00  7.54364968E+00
  27   27   27     Cl   17  --   1.96196305E+02  1.71925601E+01  2.00265955E+00  7.56750453E+00
  28   28   28     Cl   17  --   2.22644289E+02  1.75280389E+01  7.94444702E-02  7.78894122E+00
  29   29   29     Cl   17  --   2.09001872E+02  1.76153438E+01 -2.84501996E-01  7.75590060E+00
  30   30   30     Cl   17  --   2.10464676E+02  1.72191671E+01 -2.32470145E-01  7.75618465E+00
  31   31   31     Cl   17  --   2.09691919E+02  1.73431819E+01 -3.50210273E+00  7.75069295E+00
  32   32   32     Cl   17  --   1.84745140E+02  1.91545772E+01 -3.24332424E+00  7.75912697E+00
  33   33   33     Cl   17  --   2.23849329E+02  1.75113637E+01 -7.88599836E-01  7.76375200E+00
  34   34   34     Cl   17  --   2.09307415E+02  1.73361022E+01  2.02910400E+00  7.76130105E+00
  35   35   35     Cl   17  --   2.11903660E+02  1.78204320E+01 -1.56262359E+00  7.76227341E+00
  36   36   36     Cl   17  --   2.01778862E+02  1.71361125E+01 -3.98529729E+00  7.47939012E+00
  37   37   37     Cl   17  --   1.87783817E+02  1.92491758E+01 -2.19943059E+00  7.47981821E+00
  38   38   38     Cl   17  --   2.07602996E+02  1.70389006E+01  2.31589048E+00  7.48592093E+00
  39   39   39     Cl   17  --   2.05881880E+02  1.83568742E+01 -1.40765293E-01  7.48903678E+00
  40   40   40     Cl   17  --   2.08623449E+02  1.74111480E+01  1.79753786E-01  7.61562306E+00
  41   41   41     Cl   17  --   1.91221620E+02  1.81245908E+01  8.61769986E-01  7.60804495E+00
  42   42   42     Cl   17  --   2.06307554E+02  1.72515207E+01  9.62108158E-01  7.58571532E+00
  43   43   43     Cl   17  --   1.93368146E+02  1.89936934E+01 -1.75017948E+00  7.59361795E+00
  44   44   44     Co   27  --   7.98635704E+01  2.48389382E+01 -1.91612379E-01  1.58257914E+01
  45   45   45     Co   27  --   8.24269576E+01  2.48339355E+01  5.97784785E-01  1.58069026E+01
  46   46   46     Cu   29  --   9.95203775E+01  2.74630695E+01  2.47469290E-01  1.03601246E+01
  47   47   47     Cu   29  --   9.46212803E+01  3.51589036E+01 -4.31367895E+00  1.03865448E+01
  48   48   48     Cu   29  --   9.45547079E+01  2.72430687E+01 -1.01518978E+00  1.04105783E+01
  49   49   49     Cu   29  --   8.87123118E+01  2.72205659E+01 -8.17081763E-01  1.04165052E+01
  50   50   50     Cu   29  --   1.02885741E+02  2.76470979E+01  6.64856216E-01  1.04194586E+01
  51   51   51     Cu   29  --   9.60178022E+01  2.71970511E+01  1.69616547E+00  1.04090661E+01
  52   52   52     Cu   29  --   9.95266063E+01  2.73629991E+01 -7.07065554E-02  1.03653310E+01
  53   53   53     Cu   29  --   9.92877340E+01  2.74567923E+01  3.20716980E+00  1.04546842E+01
  54   54   54     Cu   29  --   9.48832665E+01  2.74569001E+01  9.77539261E-01  1.05032102E+01
------------------------------------------------------------------------------------------------
  Sum                            8.61285540E+03  1.01028836E+03 -5.67157432E-12  4.09999999E+02
```

The error bar is the root of the sum of the squares of the two changes in each element's mean. It covers the settings and the choice between these two functionals, and not the choice of how to divide space.

| Element | First run (e) | Lighter settings (e) | HSE06 (e) | ± |
| --- | --- | --- | --- | --- |
| Al | +2.390 | +2.385 | +2.367 | 0.019 |
| Co | +1.186 | +1.187 | +1.184 | 0.003 |
| Cu | +0.603 | +0.603 | +0.586 | 0.017 |
| B | +2.043 | +2.033 | +2.025 | 0.013 |
| P | +2.219 | +2.218 | +2.236 | 0.018 |
| Cl | -0.653 | -0.652 | -0.646 | 0.006 |

Hirshfeld's rule divides space otherwise. It shares the density at each point among the atoms in proportion to their free, neutral densities, and usually gives smaller charges. Here it was applied to the smooth valence density of the first run.

```
* Integrated atomic properties
# Integrable properties 1 to 4
# Id   cp   ncp   Name  Z   mult     Volume            Pop             Lap          electrons
  1    1    1      B    5   --   7.94347492E+01  4.90332881E+00  2.29035136E+00  2.90009571E+00
  2    2    2      B    5   --   9.89450626E+01  4.85503542E+00  2.18237409E+00  2.85612580E+00
  3    3    3      Al   13  --   1.67483571E+02  1.25855647E+01  3.33227545E+00  2.72737649E+00
  4    4    4      Al   13  --   1.67202189E+02  1.28493834E+01  3.34478779E+00  2.73019629E+00
  5    5    5      Al   13  --   1.66523427E+02  1.26811711E+01  3.32727127E+00  2.72949986E+00
  6    6    6      P    15  --   1.42202795E+02  1.48137993E+01  2.44709362E+00  4.79242231E+00
  7    7    7      P    15  --   1.36442898E+02  1.44246930E+01  2.68755430E+00  4.63972088E+00
  8    8    8      Cl   17  --   1.78000871E+02  1.67390304E+01 -7.61791526E-01  7.06503696E+00
  9    9    9      Cl   17  --   1.56704908E+02  1.76311442E+01 -6.82160647E-01  7.06574300E+00
  10   10   10     Cl   17  --   1.56375618E+02  1.69224467E+01 -6.51776680E-01  7.05587837E+00
  11   11   11     Cl   17  --   1.64345133E+02  1.70659942E+01 -7.75961971E-01  7.09130730E+00
  12   12   12     Cl   17  --   1.69044715E+02  1.69011128E+01 -9.00362644E-01  7.12460574E+00
  13   13   13     Cl   17  --   1.76992837E+02  1.78346612E+01 -8.61499721E-01  7.10828526E+00
  14   14   14     Cl   17  --   1.75179020E+02  1.70612477E+01 -9.54221113E-01  7.13757488E+00
  15   15   15     Cl   17  --   1.69168396E+02  1.68399582E+01 -8.64055920E-01  7.11220334E+00
  16   16   16     Cl   17  --   1.53860124E+02  1.70646165E+01 -6.08511224E-01  7.16979302E+00
  17   17   17     Cl   17  --   1.96185462E+02  1.69880712E+01 -7.29286424E-01  7.04388778E+00
  18   18   18     Cl   17  --   1.76903392E+02  1.68872279E+01 -8.08534879E-01  7.03790743E+00
  19   19   19     Cl   17  --   2.06762443E+02  1.74160455E+01 -7.22590812E-01  7.03967965E+00
  20   20   20     Cl   17  --   1.87157785E+02  1.68770528E+01 -6.62831377E-01  7.05462822E+00
  21   21   21     Cl   17  --   1.88509948E+02  1.76791819E+01 -7.44381068E-01  7.02959569E+00
  22   22   22     Cl   17  --   1.85187072E+02  1.68768512E+01 -7.05573742E-01  7.02015382E+00
  23   23   23     Cl   17  --   1.49594035E+02  1.69484785E+01 -3.10994240E-01  7.19951809E+00
  24   24   24     Cl   17  --   1.70670553E+02  1.72778938E+01 -4.24074063E-01  7.15424689E+00
  25   25   25     Cl   17  --   1.49817586E+02  1.68395885E+01 -4.09408549E-01  7.10178992E+00
  26   26   26     Cl   17  --   1.52655204E+02  1.73482391E+01 -2.11458921E-01  7.13617552E+00
  27   27   27     Cl   17  --   1.67922060E+02  1.73154347E+01 -3.68560909E-01  7.15525758E+00
  28   28   28     Cl   17  --   1.77827899E+02  1.73137301E+01 -9.97230677E-01  7.16119152E+00
  29   29   29     Cl   17  --   1.66697514E+02  1.70374913E+01 -8.82260503E-01  7.12924914E+00
  30   30   30     Cl   17  --   1.68700302E+02  1.71205910E+01 -8.86174891E-01  7.12865805E+00
  31   31   31     Cl   17  --   1.66534320E+02  1.84802759E+01 -9.13422799E-01  7.11563357E+00
  32   32   32     Cl   17  --   1.45109009E+02  1.73303587E+01 -9.86269586E-01  7.09660424E+00
  33   33   33     Cl   17  --   1.79656826E+02  1.69575188E+01 -9.40660477E-01  7.13212982E+00
  34   34   34     Cl   17  --   1.67573467E+02  1.73175394E+01 -9.07336489E-01  7.13490296E+00
  35   35   35     Cl   17  --   1.67235082E+02  1.69608174E+01 -9.55413543E-01  7.11437250E+00
  36   36   36     Cl   17  --   1.86679159E+02  1.66652998E+01 -6.12067789E-01  6.90148649E+00
  37   37   37     Cl   17  --   1.70728717E+02  1.67721205E+01 -6.17870269E-01  6.90822991E+00
  38   38   38     Cl   17  --   1.92231843E+02  1.85895819E+01 -6.17138727E-01  6.90490329E+00
  39   39   39     Cl   17  --   1.89170746E+02  1.68905240E+01 -6.35687420E-01  6.91262970E+00
  40   40   40     Cl   17  --   1.73216738E+02  1.70352971E+01 -4.90747831E-01  7.19110527E+00
  41   41   41     Cl   17  --   1.60575658E+02  1.77134367E+01 -4.74861453E-01  7.18014363E+00
  42   42   42     Cl   17  --   1.73288749E+02  1.70386232E+01 -4.17860876E-01  7.16397998E+00
  43   43   43     Cl   17  --   1.61399402E+02  1.69057437E+01 -4.37525882E-01  7.16343487E+00
  44   44   44     Co   27  --   1.42336014E+02  2.62585122E+01  1.52762484E+00  1.68284891E+01
  45   45   45     Co   27  --   1.54619021E+02  2.83987816E+01  1.46125423E+00  1.68180586E+01
  46   46   46     Cu   29  --   1.42535658E+02  2.82975538E+01  3.79758492E-01  1.08509942E+01
  47   47   47     Cu   29  --   1.31614305E+02  2.87362783E+01  3.76570663E-01  1.08597616E+01
  48   48   48     Cu   29  --   1.27621680E+02  2.80398582E+01  3.15342632E-01  1.08646542E+01
  49   49   49     Cu   29  --   1.19184238E+02  2.81950861E+01  2.24004285E-01  1.08538714E+01
  50   50   50     Cu   29  --   1.36400642E+02  2.84542932E+01  2.88566230E-01  1.08476152E+01
  51   51   51     Cu   29  --   1.29840793E+02  2.80492683E+01  3.34406993E-01  1.08599762E+01
  52   52   52     Cu   29  --   1.38765834E+02  3.57140560E+01  3.59487328E-01  1.08534456E+01
  53   53   53     Cu   29  --   1.29736594E+02  2.85084402E+01  2.53113929E-01  1.08717756E+01
  54   54   54     Cu   29  --   1.24303339E+02  2.83726016E+01 -2.01271853E-01  1.08739982E+01
------------------------------------------------------------------------------------------------
  Sum                            8.61285540E+03  1.01278093E+03 -6.16387774E-11  4.10000001E+02
```

critic2 took 35.3 s, reading the grids included, with 16 threads (AMD EPYC).

| Element | Valence | Mean N | Hirshfeld charge (e) | Bader charge (e) |
| --- | --- | --- | --- | --- |
| Al | 3 | 2.729 | +0.271 | +2.390 |
| Co | 17 | 16.823 | +0.177 | +1.186 |
| Cu | 11 | 10.860 | +0.140 | +0.603 |
| B | 3 | 2.878 | +0.122 | +2.043 |
| P | 5 | 4.716 | +0.284 | +2.219 |
| Cl | 7 | 7.090 | -0.090 | -0.653 |

The nominal charges are oxidation states that were assumed with the composition, and not calculated, so they need not be this structure's. Against them the mean Bader charges are Al +2.39 for +3 (80%), Co +1.19 for +3 (40%), Cu +0.60 for +1 (60%), B +2.04 for +3 (68%), P +2.22 for +3 (74%) and Cl -0.65 for -1 (65%).

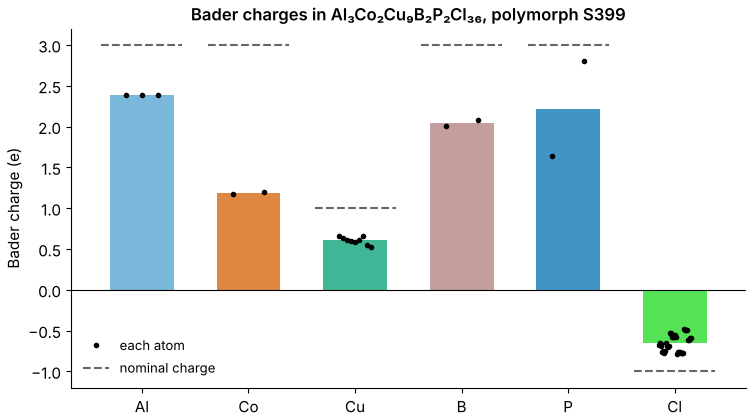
The Bader charge of each atom (dots) and each element's mean (bars), with the assumed nominal charges (dashed).

Neighbours are pairs with no third atom in the sphere that they span, and within 1.2 times either atom's nearest distance, with each distance scaled by the two covalent radii. A contact with under a fifth of the density of the densest one between the same elements is left out, as is one whose line dips twice. Along each pair's straight line the density of all electrons was interpolated, and its least value found. That lies close to the bond critical point of an unbent bond. It is low where closed shells touch, and higher where electrons are shared. Its place divides the distance into two radii.

| Pair | Distance (Å) | In the cell | Least density (e/Å³) | First radius (Å) | Second radius (Å) |
| --- | --- | --- | --- | --- | --- |
| P2–Cl30 | 1.944 | 1 | 1.125 | 0.72 | 1.22 |
| P2–Cl29 | 1.948 | 1 | 1.105 | 0.72 | 1.23 |
| P2–Cl31 | 1.948 | 1 | 1.101 | 0.72 | 1.23 |
| P2–Cl32 | 1.954 | 1 | 1.091 | 0.72 | 1.23 |
| P1–Cl15 | 2.026 | 1 | 0.946 | 0.77 | 1.26 |
| P1–Cl13 | 2.045 | 1 | 0.915 | 0.78 | 1.27 |
| P1–Cl14 | 2.048 | 1 | 0.917 | 0.78 | 1.27 |
| B2–Cl10 | 1.734 | 1 | 1.088 | 0.50 | 1.23 |
| B2–Cl12 | 1.737 | 1 | 1.082 | 0.50 | 1.23 |
| B2–Cl11 | 1.754 | 1 | 1.040 | 0.51 | 1.25 |
| B1–Cl1 | 1.831 | 1 | 0.901 | 0.53 | 1.30 |
| B1–Cl3 | 1.859 | 1 | 0.850 | 0.54 | 1.32 |
| B1–Cl4 | 1.860 | 1 | 0.844 | 0.54 | 1.32 |
| B1–Cl2 | 1.911 | 1 | 0.762 | 0.55 | 1.36 |
| Cu9–P1 | 2.131 | 1 | 0.720 | 1.02 | 1.11 |
| Al2–Cl21 | 2.133 | 1 | 0.491 | 0.81 | 1.32 |
| Al3–Cl26 | 2.142 | 1 | 0.482 | 0.81 | 1.33 |
| Al1–Cl7 | 2.145 | 1 | 0.478 | 0.82 | 1.33 |
| Al3–Cl28 | 2.148 | 1 | 0.475 | 0.82 | 1.33 |
| Al1–Cl5 | 2.151 | 1 | 0.470 | 0.82 | 1.33 |
| Al1–Cl6 | 2.155 | 1 | 0.468 | 0.82 | 1.34 |
| Al3–Cl25 | 2.155 | 1 | 0.466 | 0.82 | 1.34 |
| Al3–Cl27 | 2.156 | 1 | 0.465 | 0.82 | 1.34 |
| Al2–Cl22 | 2.161 | 1 | 0.460 | 0.82 | 1.34 |
| Al1–Cl8 | 2.164 | 1 | 0.458 | 0.82 | 1.34 |
| Al2–Cl23 | 2.166 | 1 | 0.455 | 0.82 | 1.34 |
| Al2–Cl24 | 2.167 | 1 | 0.456 | 0.82 | 1.34 |
| Co1–Cl20 | 2.244 | 1 | 0.519 | 1.01 | 1.23 |
| Co2–Cl35 | 2.260 | 1 | 0.496 | 1.02 | 1.24 |
| Co2–Cl34 | 2.264 | 1 | 0.489 | 1.02 | 1.25 |
| Co1–Cl17 | 2.275 | 1 | 0.483 | 1.00 | 1.27 |
| Co2–Cl36 | 2.275 | 1 | 0.480 | 1.00 | 1.27 |
| Co2–Cl33 | 2.295 | 1 | 0.456 | 1.01 | 1.29 |
| Co1–Cl9 | 2.332 | 1 | 0.415 | 1.05 | 1.28 |
| Co1–Cl18 | 2.354 | 1 | 0.398 | 1.04 | 1.32 |
| Cu8–Cl20 | 2.155 | 1 | 0.627 | 0.99 | 1.16 |
| Cu5–Cl17 | 2.156 | 1 | 0.626 | 0.99 | 1.16 |
| Cu3–Cl36 | 2.162 | 1 | 0.618 | 0.99 | 1.17 |
| Cu6–Cl35 | 2.166 | 1 | 0.611 | 1.00 | 1.17 |
| Cu3–Cl16 | 2.191 | 1 | 0.579 | 1.01 | 1.18 |
| Cu8–Cl19 | 2.194 | 1 | 0.574 | 1.01 | 1.18 |
| Cu4–Cl34 | 2.198 | 1 | 0.569 | 1.01 | 1.19 |
| Cu6–Cl18 | 2.202 | 1 | 0.561 | 1.01 | 1.19 |
| Cu9–Cl33 | 2.215 | 1 | 0.550 | 1.02 | 1.20 |
| Cu5–Cl19 | 2.219 | 1 | 0.541 | 1.02 | 1.20 |
| Cu9–Cl16 | 2.233 | 1 | 0.530 | 1.03 | 1.21 |
| Cu1–Cl9 | 2.270 | 1 | 0.469 | 1.04 | 1.23 |
| Cu7–Cl3 | 2.276 | 1 | 0.475 | 1.05 | 1.23 |
| Cu2–Cl2 | 2.278 | 1 | 0.473 | 1.05 | 1.23 |
| Cu4–Cl18 | 2.285 | 1 | 0.472 | 1.05 | 1.23 |
| Cu7–Cl8 | 2.298 | 1 | 0.451 | 1.06 | 1.24 |
| Cu1–Cl6 | 2.307 | 1 | 0.442 | 1.06 | 1.25 |
| Cu1–Cl23 | 2.310 | 1 | 0.437 | 1.06 | 1.25 |
| Cu7–Cl22 | 2.328 | 1 | 0.420 | 1.07 | 1.26 |
| Cu2–Cl24 | 2.336 | 1 | 0.413 | 1.07 | 1.26 |
| Cu2–Cl19 | 2.362 | 1 | 0.398 | 1.09 | 1.28 |
| Cu2–Cl5 | 2.364 | 1 | 0.391 | 1.06 | 1.30 |
| Cu4–Cl27 | 2.369 | 1 | 0.383 | 1.07 | 1.30 |
| Cu7–Cl25 | 2.395 | 1 | 0.362 | 1.08 | 1.32 |
| Cu1–Cl28 | 2.397 | 1 | 0.364 | 1.10 | 1.29 |
| Cu3–Cl7 | 2.489 | 1 | 0.300 | 1.12 | 1.37 |
| Cu5–Cl26 | 2.494 | 1 | 0.298 | 1.12 | 1.37 |
| Cu6–Cl4 | 2.507 | 1 | 0.291 | 1.15 | 1.35 |
| Cu4–Cl9 | 2.531 | 1 | 0.287 | 1.14 | 1.39 |
| Cu8–Cl1 | 2.555 | 1 | 0.268 | 1.15 | 1.41 |
| Cu5–Cu8 | 2.507 | 1 | 0.278 | 1.25 | 1.25 |
| Cu3–Cu9 | 2.569 | 1 | 0.247 | 1.31 | 1.26 |
| Cu2–Cu8 | 2.581 | 1 | 0.235 | 1.29 | 1.29 |
| Cu4–Cu6 | 2.757 | 1 | 0.184 | 1.38 | 1.38 |
| Co1–Cu4 | 2.646 | 1 | 0.207 | 1.27 | 1.38 |

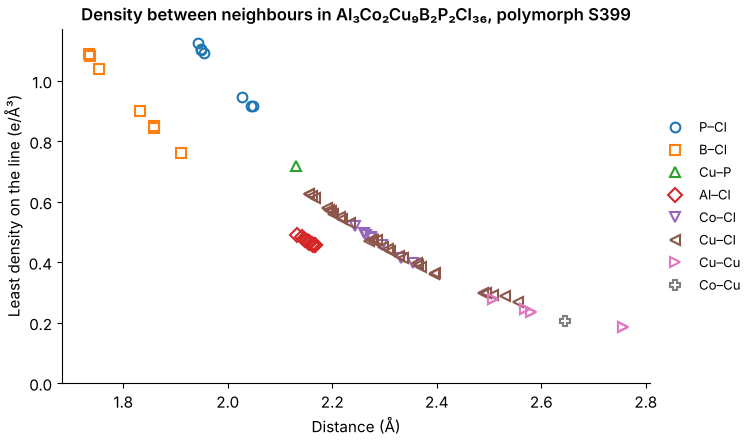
The least electron density on the straight line between each pair of neighbours, against their distance.

This is the density in e/Å³ along the densest contact of each pair of elements, against the share of the way from the first atom to the second.

| Share | P–Cl, 1.94 Å | B–Cl, 1.73 Å | Cu–P, 2.13 Å | Al–Cl, 2.13 Å | Co–Cl, 2.24 Å | Cu–Cl, 2.16 Å | Cu–Cu, 2.51 Å | Co–Cu, 2.65 Å |
| --- | --- | --- | --- | --- | --- | --- | --- | --- |
| 0.15 | 20.5 | 5.03 | 34 | 15.7 | 22.8 | 32.4 | 22.2 | 16.7 |
| 0.20 | 5.95 | 1.79 | 15.2 | 5.28 | 10.8 | 14.1 | 7.97 | 6.19 |
| 0.25 | 2.12 | 1.16 | 6.17 | 1.81 | 4.41 | 5.59 | 2.9 | 2.22 |
| 0.30 | 1.27 | 1.09 | 2.65 | 0.772 | 1.86 | 2.33 | 1.23 | 0.893 |
| 0.35 | 1.13 | 1.13 | 1.34 | 0.513 | 0.909 | 1.14 | 0.631 | 0.435 |
| 0.40 | 1.13 | 1.21 | 0.873 | 0.503 | 0.585 | 0.731 | 0.396 | 0.27 |
| 0.45 | 1.18 | 1.31 | 0.73 | 0.586 | 0.519 | 0.627 | 0.302 | 0.215 |
| 0.50 | 1.25 | 1.44 | 0.731 | 0.724 | 0.581 | 0.673 | 0.278 | 0.208 |
| 0.55 | 1.37 | 1.62 | 0.809 | 0.915 | 0.731 | 0.824 | 0.299 | 0.236 |
| 0.60 | 1.53 | 1.82 | 0.922 | 1.17 | 0.964 | 1.06 | 0.389 | 0.313 |
| 0.65 | 1.74 | 2.03 | 1.04 | 1.48 | 1.28 | 1.38 | 0.622 | 0.501 |
| 0.70 | 1.95 | 2.28 | 1.18 | 1.82 | 1.66 | 1.74 | 1.22 | 0.96 |
| 0.75 | 2.35 | 3.16 | 1.59 | 2.15 | 2.03 | 2.09 | 2.91 | 2.25 |
| 0.80 | 4.57 | 7.75 | 3.81 | 3.26 | 2.81 | 3.13 | 8.01 | 6.3 |
| 0.85 | 17.4 | 28.1 | 14.3 | 11.3 | 8.81 | 10.7 | 22.4 | 18.7 |

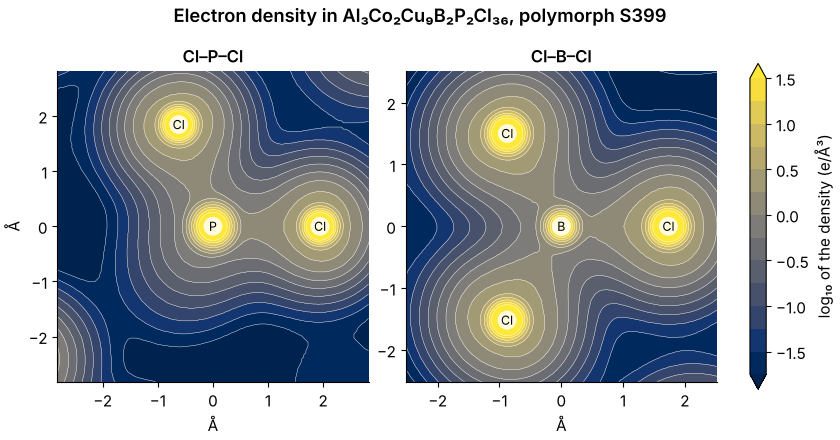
The density of all electrons in planes through Cl–P–Cl and Cl–B–Cl, with contours a quarter of a decade apart. Atoms within 0.35 Å of a plane are labelled.

The electron localisation function, ELF, is near 1 where electrons pair, 0.5 in a uniform gas, and near 0 between closed shells. It was found from the smooth valence orbitals, as the mean of the two spins', on a grid of 70×70×70 points, so it is only qualitative near a nucleus, and means nothing inside the cores. These are its values along the same lines.

| Share | P–Cl | B–Cl | Cu–P | Al–Cl | Co–Cl | Cu–Cl | Cu–Cu | Co–Cu |
| --- | --- | --- | --- | --- | --- | --- | --- | --- |
| 0.25 | 0.63 | 0.66 | 0.11 | 0.44 | 0.39 | 0.07 | 0.19 | 0.35 |
| 0.30 | 0.80 | 0.81 | 0.18 | 0.65 | 0.23 | 0.12 | 0.23 | 0.20 |
| 0.35 | 0.85 | 0.88 | 0.21 | 0.78 | 0.12 | 0.14 | 0.21 | 0.13 |
| 0.40 | 0.87 | 0.90 | 0.21 | 0.83 | 0.11 | 0.15 | 0.19 | 0.11 |
| 0.45 | 0.87 | 0.90 | 0.30 | 0.86 | 0.22 | 0.25 | 0.20 | 0.13 |
| 0.50 | 0.85 | 0.89 | 0.56 | 0.87 | 0.48 | 0.48 | 0.20 | 0.17 |
| 0.55 | 0.84 | 0.87 | 0.79 | 0.87 | 0.72 | 0.73 | 0.18 | 0.20 |
| 0.60 | 0.81 | 0.85 | 0.90 | 0.87 | 0.83 | 0.83 | 0.17 | 0.21 |
| 0.65 | 0.77 | 0.80 | 0.94 | 0.86 | 0.86 | 0.85 | 0.19 | 0.21 |
| 0.70 | 0.69 | 0.71 | 0.94 | 0.83 | 0.85 | 0.84 | 0.22 | 0.24 |
| 0.75 | 0.56 | 0.56 | 0.92 | 0.75 | 0.81 | 0.78 | 0.19 | 0.21 |

| Pair | Mean ELF where the density is least |
| --- | --- |
| P–Cl | 0.85 |
| B–Cl | 0.76 |
| Cu–P | 0.44 |
| Al–Cl | 0.82 |
| Co–Cl | 0.19 |
| Cu–Cl | 0.21 |
| Cu–Cu | 0.17 |
| Co–Cu | 0.15 |

Only the outer shell of Al and B counts in this ELF, which raises it beside those elements even where a bond is ionic. A high value there doesn't show covalent bonding.

Its maxima above 0.6 that lie over 0.45 Å from every nucleus mark bonding pairs, lone pairs, or the closed outer shell of an anion or a cation. One this close to a heavy atom can lie inside its core. In a void with almost no density the function is unreliable. Those over 0.5 Å beyond the nearest atom's covalent radius aren't listed. This is the highest beside each site.

| Nearest site | ELF | Fractional position | Distance (Å) | Next nearest | Its distance (Å) |
| --- | --- | --- | --- | --- | --- |
| P1 | 0.95 | 0.700 0.986 0.371 | 0.72 | Cu9 | 1.44 |
| Cl12 | 0.93 | 0.214 0.814 0.771 | 0.76 | B2 | 2.14 |
| Cl11 | 0.93 | 0.386 0.871 0.414 | 0.79 | B2 | 2.19 |
| Cl10 | 0.93 | 0.314 0.014 0.729 | 0.82 | B2 | 2.13 |
| Cl3 | 0.92 | 0.486 0.757 0.857 | 0.74 | B1 | 2.18 |
| Cl30 | 0.92 | 0.600 0.529 0.586 | 0.75 | P2 | 2.24 |
| Cl29 | 0.92 | 0.286 0.600 0.429 | 0.79 | P2 | 2.35 |
| Cl2 | 0.92 | 0.429 0.771 0.200 | 0.79 | B1 | 2.33 |
| Cl31 | 0.92 | 0.614 0.557 0.286 | 0.81 | P2 | 2.27 |
| Cl1 | 0.92 | 0.157 0.814 0.100 | 0.78 | B1 | 2.20 |
| Cl32 | 0.92 | 0.386 0.357 0.657 | 0.76 | P2 | 2.25 |
| Cl4 | 0.92 | 0.414 0.514 0.171 | 0.78 | B1 | 2.21 |
| Cl15 | 0.92 | 0.857 0.157 0.143 | 0.81 | P1 | 2.40 |
| Cl13 | 0.92 | 0.529 0.186 0.286 | 0.77 | P1 | 2.35 |
| Cl14 | 0.92 | 0.800 0.029 0.500 | 0.75 | P1 | 2.35 |
| Cl19 | 0.91 | 0.300 0.129 0.857 | 0.74 | Cu8 | 2.55 |
| Cl18 | 0.91 | 0.314 0.229 0.300 | 0.75 | Cu4 | 2.59 |
| Cl25 | 0.91 | 0.814 0.471 0.686 | 0.79 | Al3 | 2.52 |
| Cl8 | 0.91 | 0.857 0.600 0.971 | 0.78 | Al1 | 2.53 |
| Cl6 | 0.91 | 0.971 0.886 0.900 | 0.80 | Al1 | 2.64 |
| Cl17 | 0.91 | 0.971 0.371 0.186 | 0.77 | Cu5 | 2.50 |
| Cl35 | 0.91 | 0.086 0.671 0.029 | 0.79 | Cu6 | 2.56 |
| Cl24 | 0.91 | 0.529 0.086 0.143 | 0.78 | Al2 | 2.60 |
| Cl33 | 0.91 | 0.743 0.814 0.171 | 0.81 | Co2 | 2.63 |
| Cl23 | 0.91 | 0.700 0.329 0.700 | 0.80 | Al2 | 2.55 |
| Cl22 | 0.91 | 0.729 0.314 0.029 | 0.78 | Al2 | 2.61 |
| Cl36 | 0.91 | 0.043 0.771 0.314 | 0.76 | Cu3 | 2.56 |
| Cl20 | 0.91 | 0.086 0.929 0.329 | 0.80 | Cu8 | 2.57 |
| Cl5 | 0.91 | 0.614 0.929 0.757 | 0.75 | Al1 | 2.51 |
| Cl16 | 0.91 | 0.600 0.829 0.643 | 0.79 | Cu9 | 2.60 |
| Cl26 | 0.91 | 0.057 0.500 0.857 | 0.76 | Al3 | 2.54 |
| Cl28 | 0.91 | 0.071 0.129 0.843 | 0.79 | Al3 | 2.64 |
| Cl27 | 0.91 | 0.243 0.343 0.529 | 0.79 | Al3 | 2.65 |
| Cl7 | 0.91 | 0.986 0.843 0.600 | 0.74 | Al1 | 2.51 |
| Cl34 | 0.91 | 0.829 0.429 0.400 | 0.83 | Co2 | 2.65 |
| Cl9 | 0.91 | 0.100 0.071 0.543 | 0.79 | Co1 | 2.50 |
| Cl21 | 0.90 | 0.400 0.471 0.871 | 0.77 | Al2 | 2.49 |
| B2 | 0.90 | 0.286 0.871 0.643 | 0.79 | Cl12 | 0.95 |
| B1 | 0.89 | 0.300 0.771 0.057 | 0.82 | Cl1 | 1.02 |
| P2 | 0.87 | 0.500 0.543 0.529 | 0.86 | Cl30 | 1.09 |

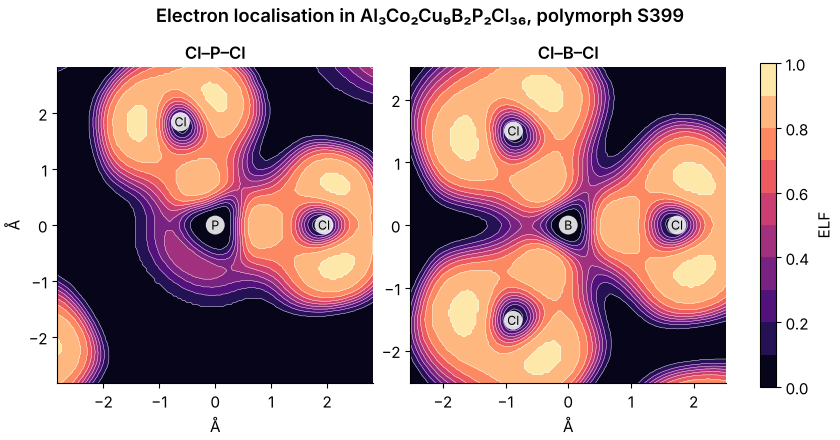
The electron localisation function of the valence electrons in planes through Cl–P–Cl and Cl–B–Cl. Atoms within 0.35 Å of a plane are labelled, and values inside their cores mean nothing. Any specks or ragged edges where the density is low are numerical noise.

VASP averages an electron's electrostatic energy in the smooth density over a small sphere round each nucleus. Between atoms of one element, a lower energy tends to bind the core electrons more tightly. It isn't a core level, which also feels exchange and correlation, and the true shape of the atom's own shells inside its sphere. So calculated core levels can split by more or less. These are VASP's values in eV, with the atoms in order of atomic number.

```
 average (electrostatic) potential at core
       1 -33.4809       2 -33.6293       3 -81.6162       4 -81.6893       5 -81.7609
       6-138.0405       7-140.7368       8-151.6879       9-152.1931      10-151.9932
      11-151.8645      12-151.7184      13-151.7631      14-151.5969      15-151.8353
      16-151.4028      17-152.0521      18-152.2427      19-152.0843      20-152.3671
      21-152.3918      22-152.3400      23-151.2879      24-151.4292      25-152.0746
      26-152.0631      27-151.4068      28-151.4681      29-151.7929      30-151.8979
      31-151.8784      32-152.0089      33-151.7616      34-151.9105      35-151.8933
      36-154.0153      37-153.9559      38-154.0197      39-154.0451      40-151.2097
      41-151.2132      42-151.0892      43-151.2411      44 -94.2519      45 -93.9644
      46 -60.6461      47 -60.9664      48 -60.9456      49 -61.1505      50 -61.2510
      51 -60.8907      52 -60.7599      53 -61.3286      54 -61.7839
```

| Site | Energy at the core (eV) | Below the element's mean (eV) | Madelung potential of the Bader charges (V) | Of the nominal charges (V) |
| --- | --- | --- | --- | --- |
| Al1 | -81.616 | -0.07 | -18.82 | -23.97 |
| Al2 | -81.689 | 0.00 | -18.59 | -24.32 |
| Al3 | -81.761 | +0.07 | -18.65 | -24.15 |
| Co1 | -94.252 | +0.14 | -9.30 | -18.22 |
| Co2 | -93.964 | -0.14 | -10.02 | -19.37 |
| Cu1 | -60.646 | -0.43 | -6.93 | -9.85 |
| Cu2 | -60.966 | -0.11 | -5.71 | -8.66 |
| Cu3 | -60.946 | -0.13 | -5.04 | -6.38 |
| Cu4 | -61.151 | +0.07 | -4.76 | -3.86 |
| Cu5 | -61.251 | +0.17 | -5.46 | -7.07 |
| Cu6 | -60.891 | -0.19 | -5.79 | -6.45 |
| Cu7 | -60.760 | -0.32 | -6.50 | -10.34 |
| Cu8 | -61.329 | +0.25 | -4.47 | -5.75 |
| Cu9 | -61.784 | +0.70 | -0.73 | +0.03 |
| B1 | -33.481 | -0.07 | -18.57 | -27.78 |
| B2 | -33.629 | +0.07 | -18.95 | -27.71 |
| P1 | -138.041 | -1.35 | -11.72 | -20.32 |
| P2 | -140.737 | +1.35 | -20.00 | -30.41 |
| Cl1 | -151.688 | -0.35 | +7.60 | +12.61 |
| Cl2 | -152.193 | +0.16 | +8.50 | +12.23 |
| Cl3 | -151.993 | -0.04 | +8.42 | +12.06 |
| Cl4 | -151.864 | -0.17 | +8.34 | +11.84 |
| Cl5 | -151.718 | -0.31 | +8.82 | +10.84 |
| Cl6 | -151.763 | -0.27 | +7.78 | +10.65 |
| Cl7 | -151.597 | -0.44 | +8.42 | +10.69 |
| Cl8 | -151.835 | -0.20 | +8.16 | +10.49 |
| Cl9 | -151.403 | -0.63 | +6.42 | +13.40 |
| Cl10 | -152.052 | +0.02 | +8.75 | +12.06 |
| Cl11 | -152.243 | +0.21 | +9.80 | +14.15 |
| Cl12 | -152.084 | +0.05 | +8.51 | +11.21 |
| Cl13 | -152.367 | +0.33 | +5.43 | +9.62 |
| Cl14 | -152.392 | +0.36 | +5.91 | +12.06 |
| Cl15 | -152.340 | +0.31 | +5.23 | +11.93 |
| Cl16 | -151.288 | -0.75 | +5.69 | +9.65 |
| Cl17 | -151.429 | -0.60 | +5.18 | +13.09 |
| Cl18 | -152.075 | +0.04 | +6.19 | +14.32 |
| Cl19 | -152.063 | +0.03 | +4.84 | +8.74 |
| Cl20 | -151.407 | -0.63 | +4.88 | +12.42 |
| Cl21 | -151.468 | -0.57 | +8.57 | +9.82 |
| Cl22 | -151.793 | -0.24 | +8.48 | +10.20 |
| Cl23 | -151.898 | -0.14 | +9.11 | +10.29 |
| Cl24 | -151.878 | -0.15 | +8.90 | +12.03 |
| Cl25 | -152.009 | -0.02 | +9.59 | +12.25 |
| Cl26 | -151.762 | -0.27 | +8.10 | +9.37 |
| Cl27 | -151.911 | -0.12 | +8.92 | +10.69 |
| Cl28 | -151.893 | -0.14 | +8.29 | +10.74 |
| Cl29 | -154.015 | +1.98 | +8.59 | +7.75 |
| Cl30 | -153.956 | +1.92 | +9.28 | +8.84 |
| Cl31 | -154.020 | +1.99 | +8.45 | +7.92 |
| Cl32 | -154.045 | +2.01 | +8.61 | +7.07 |
| Cl33 | -151.210 | -0.82 | +5.82 | +12.42 |
| Cl34 | -151.213 | -0.82 | +6.25 | +13.23 |
| Cl35 | -151.089 | -0.94 | +4.35 | +11.55 |
| Cl36 | -151.241 | -0.79 | +5.68 | +13.28 |

The Madelung potentials are Ewald sums over point charges at the other nuclei. A higher one binds electrons more tightly, but it leaves out the atom's own charge and the shapes of its neighbours, so it need not follow small shifts. Their energy, E = ½ Σ qV, is -4.78 eV per atom with the Bader charges and -10.26 with the nominal ones.

## Powder patterns and thermal motion of polymorph S399

DFT here is VASP in r²SCAN+rVV10.

The phonons here are calculated in the learned interatomic potential that was used for the structure search.

A powder pattern is how a laboratory would recognise the phase. The lines' places follow from the cell by Bragg's law, λ = 2d sin θ, and their strengths from the structure factor F = Σ f·exp(−2π² g·U·g)·exp(2πi g·r), summed over the atoms. Here g is the reciprocal vector of length 1/d, r an atom's place, U its tensor of mean square displacements, and f its scattering strength. For X-rays f starts at the atomic number and falls with sin θ/λ, and for neutrons it's a fixed length, which doesn't grow with the atomic number. Both come from standard tables for neutral, natural atoms. The wavelength is set to λ = 1.5406 Å (copper Kα₁) throughout.

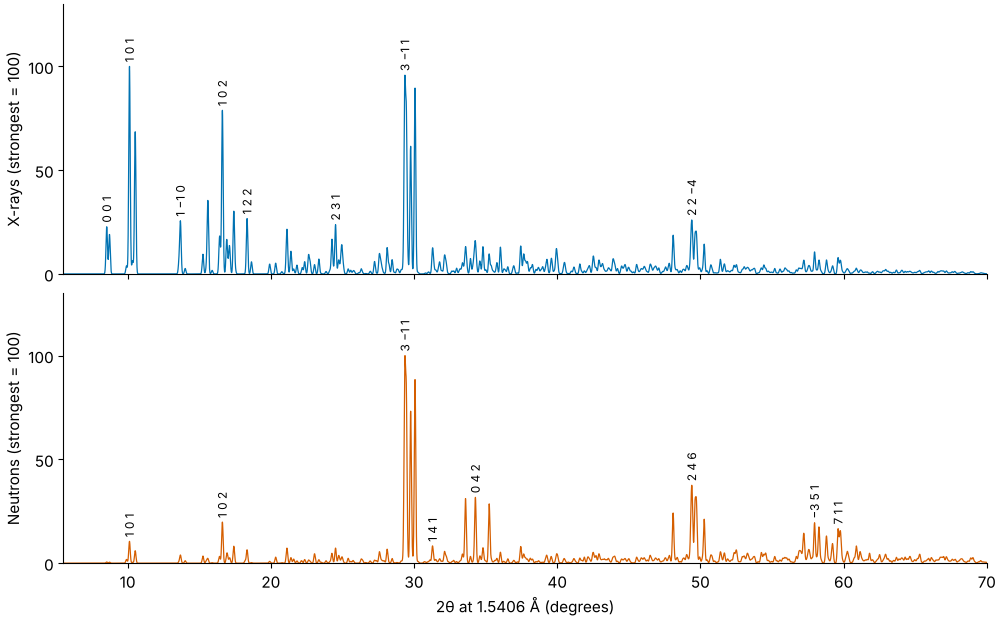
The calculated powder pattern of S399, for X-rays (top) and neutrons (bottom). Lines are given a full width of 0.12°, and some strong peaks are labelled, in the conventional cell of S399, by the reflection that adds the most at their top.

### Polymorph S399

DFT's static cell, in P1, has a = 11.467, b = 11.583 and c = 11.756 Å, with α = 67.9°, β = 65.9° and γ = 68.3°. No thermal expansion could be calculated for it, so that cell is used, and a warm sample's lines would shift.

#### Thermal motion

An atom of mass m has U = Σ E·e·e*/(m·ω²), averaged over the mesh's wave vectors and summed over the branches, where E is a mode's energy with its zero-point part and e the atom's part of its eigenvector. These come from the learned potential's harmonic phonons, on a mesh of 6×6×6. A finite mesh misses a little of the longest waves' motion. At 300 K the distinct sites have the following, in Å², with B = 8π²U for the mean.

| Element and Wyckoff letter | x | y | z | Least U | Middle | Greatest | Mean U | B |
| --- | --- | --- | --- | --- | --- | --- | --- | --- |
| B a | 0.3696 | 0.7184 | 0.0615 | 0.0220 | 0.0253 | 0.0325 | 0.0266 | 2.10 |
| B a | 0.3267 | 0.9227 | 0.5953 | 0.0318 | 0.0541 | 0.1012 | 0.0624 | 4.93 |
| Al a | 0.8206 | 0.8258 | 0.8224 | 0.0239 | 0.0279 | 0.0325 | 0.0281 | 2.22 |
| Al a | 0.5717 | 0.2795 | 0.9410 | 0.0242 | 0.0278 | 0.0314 | 0.0278 | 2.20 |
| Al a | 0.0315 | 0.3783 | 0.7317 | 0.0251 | 0.0264 | 0.0309 | 0.0275 | 2.17 |
| P a | 0.7197 | 0.0454 | 0.3379 | 0.0243 | 0.0390 | 0.0578 | 0.0404 | 3.19 |
| P a | 0.4770 | 0.5074 | 0.4916 | 0.0297 | 0.0403 | 0.0609 | 0.0436 | 3.44 |
| Cl a | 0.2159 | 0.8374 | 0.0422 | 0.0297 | 0.0312 | 0.0447 | 0.0352 | 2.78 |
| Cl a | 0.4577 | 0.7812 | 0.1243 | 0.0230 | 0.0321 | 0.0395 | 0.0315 | 2.49 |
| Cl a | 0.4764 | 0.6934 | 0.8996 | 0.0234 | 0.0389 | 0.0428 | 0.0350 | 2.77 |
| Cl a | 0.3439 | 0.5623 | 0.1799 | 0.0214 | 0.0340 | 0.0495 | 0.0349 | 2.76 |
| Cl a | 0.6369 | 0.9524 | 0.7934 | 0.0309 | 0.0334 | 0.0433 | 0.0359 | 2.83 |
| Cl a | 0.9002 | 0.9194 | 0.8908 | 0.0243 | 0.0323 | 0.0569 | 0.0378 | 2.99 |
| Cl a | 0.9546 | 0.7888 | 0.6414 | 0.0272 | 0.0327 | 0.0540 | 0.0380 | 3.00 |
| Cl a | 0.7897 | 0.6474 | 0.9667 | 0.0268 | 0.0351 | 0.0426 | 0.0349 | 2.75 |
| Cl a | 0.0344 | 0.1262 | 0.5392 | 0.0231 | 0.0423 | 0.0632 | 0.0429 | 3.39 |
| Cl a | 0.3407 | 0.0356 | 0.6495 | 0.0421 | 0.0965 | 0.1880 | 0.1089 | 8.60 |
| Cl a | 0.3976 | 0.9254 | 0.4311 | 0.0433 | 0.0626 | 0.0949 | 0.0669 | 5.29 |
| Cl a | 0.2450 | 0.8051 | 0.7035 | 0.0576 | 0.0983 | 0.1323 | 0.0961 | 7.59 |
| Cl a | 0.5576 | 0.1977 | 0.3274 | 0.0497 | 0.0519 | 0.0692 | 0.0569 | 4.50 |
| Cl a | 0.7872 | 0.0898 | 0.4489 | 0.0313 | 0.0594 | 0.1200 | 0.0702 | 5.54 |
| Cl a | 0.8554 | 0.0825 | 0.1610 | 0.0328 | 0.0552 | 0.0694 | 0.0525 | 4.14 |
| Cl a | 0.6368 | 0.7725 | 0.6081 | 0.0248 | 0.0345 | 0.0451 | 0.0348 | 2.75 |
| Cl a | 0.9739 | 0.3064 | 0.1807 | 0.0321 | 0.0402 | 0.0555 | 0.0426 | 3.36 |
| Cl a | 0.2627 | 0.2565 | 0.2670 | 0.0272 | 0.0412 | 0.0472 | 0.0385 | 3.04 |
| Cl a | 0.3174 | 0.1387 | 0.9065 | 0.0316 | 0.0357 | 0.0495 | 0.0389 | 3.07 |
| Cl a | 0.1455 | 0.9601 | 0.3068 | 0.0279 | 0.0366 | 0.0714 | 0.0453 | 3.58 |
| Cl a | 0.3870 | 0.4092 | 0.9238 | 0.0275 | 0.0374 | 0.0545 | 0.0398 | 3.14 |
| Cl a | 0.6623 | 0.3567 | 0.0155 | 0.0259 | 0.0300 | 0.0558 | 0.0373 | 2.94 |
| Cl a | 0.6967 | 0.2592 | 0.7493 | 0.0279 | 0.0338 | 0.0475 | 0.0364 | 2.87 |
| Cl a | 0.5579 | 0.0898 | 0.0696 | 0.0246 | 0.0329 | 0.0542 | 0.0372 | 2.94 |
| Cl a | 0.8451 | 0.5056 | 0.7097 | 0.0253 | 0.0324 | 0.0368 | 0.0315 | 2.49 |
| Cl a | 0.1074 | 0.4469 | 0.8262 | 0.0247 | 0.0308 | 0.0583 | 0.0379 | 2.99 |
| Cl a | 0.1673 | 0.3783 | 0.5396 | 0.0282 | 0.0312 | 0.0675 | 0.0423 | 3.34 |
| Cl a | 0.0085 | 0.1875 | 0.8399 | 0.0266 | 0.0338 | 0.0494 | 0.0366 | 2.89 |
| Cl a | 0.3103 | 0.6238 | 0.4677 | 0.0377 | 0.0601 | 0.0907 | 0.0628 | 4.96 |
| Cl a | 0.5434 | 0.5815 | 0.5689 | 0.0324 | 0.0561 | 0.0610 | 0.0498 | 3.93 |
| Cl a | 0.6043 | 0.4854 | 0.3250 | 0.0460 | 0.0672 | 0.0820 | 0.0651 | 5.14 |
| Cl a | 0.4502 | 0.3391 | 0.6044 | 0.0374 | 0.0441 | 0.1146 | 0.0654 | 5.16 |
| Cl a | 0.7249 | 0.7674 | 0.2438 | 0.0347 | 0.0391 | 0.0623 | 0.0454 | 3.58 |
| Cl a | 0.8697 | 0.4561 | 0.4240 | 0.0340 | 0.0386 | 0.0432 | 0.0386 | 3.05 |
| Cl a | 0.0582 | 0.6104 | 0.0722 | 0.0319 | 0.0354 | 0.0461 | 0.0378 | 2.98 |
| Cl a | 0.0187 | 0.7112 | 0.3526 | 0.0297 | 0.0334 | 0.0970 | 0.0534 | 4.21 |
| Co a | 0.0904 | 0.1642 | 0.3164 | 0.0248 | 0.0297 | 0.0489 | 0.0345 | 2.72 |
| Co a | 0.9233 | 0.6343 | 0.2700 | 0.0329 | 0.0360 | 0.0410 | 0.0366 | 2.89 |
| Cu a | 0.9026 | 0.1200 | 0.7462 | 0.0405 | 0.0455 | 0.0578 | 0.0479 | 3.78 |
| Cu a | 0.4812 | 0.9803 | 0.9948 | 0.0363 | 0.0417 | 0.0488 | 0.0422 | 3.34 |
| Cu a | 0.8524 | 0.7334 | 0.5248 | 0.0321 | 0.0562 | 0.0835 | 0.0573 | 4.52 |
| Cu a | 0.0754 | 0.3461 | 0.4098 | 0.0382 | 0.0411 | 0.1212 | 0.0669 | 5.28 |
| Cu a | 0.1400 | 0.2616 | 0.0163 | 0.0358 | 0.0429 | 0.0581 | 0.0456 | 3.60 |
| Cu a | 0.2021 | 0.4573 | 0.1564 | 0.0355 | 0.1052 | 0.2136 | 0.1181 | 9.33 |
| Cu a | 0.6823 | 0.5653 | 0.8993 | 0.0359 | 0.0457 | 0.0522 | 0.0446 | 3.52 |
| Cu a | 0.2280 | 0.0237 | 0.0997 | 0.0356 | 0.0387 | 0.0595 | 0.0446 | 3.52 |
| Cu a | 0.6896 | 0.8583 | 0.3944 | 0.0282 | 0.0440 | 0.0771 | 0.0497 | 3.93 |

| T (K) | Mean U of B | Mean U of Al | Mean U of P | Mean U of Cl | Mean U of Co | Mean U of Cu |
| --- | --- | --- | --- | --- | --- | --- |
| 0 | 0.0052 | 0.0035 | 0.0037 | 0.0050 | 0.0034 | 0.0047 |
| 100 | 0.0165 | 0.0102 | 0.0147 | 0.0166 | 0.0124 | 0.0197 |
| 200 | 0.0304 | 0.0189 | 0.0283 | 0.0317 | 0.0239 | 0.0385 |
| 300 | 0.0445 | 0.0278 | 0.0420 | 0.0471 | 0.0356 | 0.0574 |
| 400 | 0.0587 | 0.0368 | 0.0558 | 0.0626 | 0.0473 | 0.0765 |
| 600 | 0.0874 | 0.0549 | 0.0834 | 0.0936 | 0.0708 | 0.1146 |
| 900 | 0.1307 | 0.0821 | 0.1249 | 0.1403 | 0.1061 | 0.1718 |

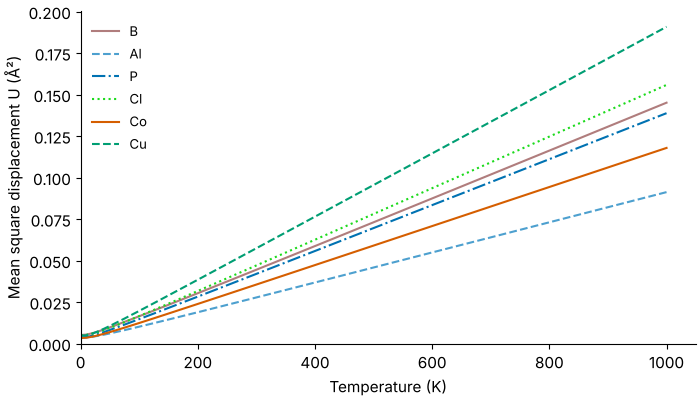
The harmonic mean square displacement along one direction in S399, averaged over directions and over each element's atoms. What remains at 0 K is zero-point motion.

#### The strongest X-ray line, worked through

For 1 0 1, d = 8.7261 Å, so 2θ = 10.13° and sin θ/λ = 0.0573 per Å. Each element's sum is over its atoms in the calculated cell of 54, and holds their phases and thermal factors.

| Element | f (electrons) | Sum, real part | Imaginary part |
| --- | --- | --- | --- |
| B | 4.65 | −0.029 | −0.049 |
| Al | 12.29 | −1.525 | −1.845 |
| P | 14.30 | 1.897 | 0.156 |
| Cl | 16.36 | −0.587 | −0.475 |
| Co | 26.15 | −0.479 | 1.475 |
| Cu | 28.30 | −3.794 | 2.603 |

Adding f times each sum gives |F| = 147.4 electrons. The line's strength is |F|² times the number of equivalent reflections, 2, times the Lorentz and polarisation factor (1 + cos²2θ)/(sin²θ·cos θ) = 253.7. Neutrons have the same form without the factor 1 + cos²2θ.

#### Lines

From 2θ = 3.1° to 70°, 375 distinct reflections reach 1% of the strongest for X-rays or for neutrons. These are the 150 strongest. Reflections that overlap are listed apart.

| h k l | d (Å) | 2θ (°) | Equivalents | X-ray F (electrons) | X-ray strength (strongest = 100) | Neutron F (fm) | Neutron strength (strongest = 100) |
| --- | --- | --- | --- | --- | --- | --- | --- |
| 0 0 1 | 10.3432 | 8.54 | 2 | 56.5 | 20.7 | 5.8 | 0.5 |
| 1 0 0 | 10.1175 | 8.73 | 2 | 55.3 | 19.0 | 6.4 | 0.6 |
| 1 1 1 | 8.9083 | 9.92 | 2 | 28.5 | 3.9 | 13.9 | 2.0 |
| 1 0 1 | 8.7261 | 10.13 | 2 | 147.4 | 100.0 | 34.5 | 11.9 |
| 0 1 1 | 8.5477 | 10.34 | 2 | 37.7 | 6.3 | 6.8 | 0.4 |
| 1 1 0 | 8.3948 | 10.53 | 2 | 126.8 | 68.5 | 27.1 | 6.8 |
| 0 1 −1 | 6.5105 | 13.59 | 2 | 46.2 | 5.4 | 11.0 | 0.7 |
| 1 −1 0 | 6.4641 | 13.69 | 2 | 99.3 | 24.7 | 28.1 | 4.3 |
| 1 0 −1 | 6.3119 | 14.02 | 2 | 33.2 | 2.6 | 15.9 | 1.3 |
| 1 1 2 | 5.8019 | 15.26 | 2 | 68.8 | 9.5 | 29.6 | 3.9 |
| 1 2 1 | 5.7116 | 15.50 | 2 | 38.2 | 2.8 | 17.8 | 1.4 |
| 2 1 1 | 5.6747 | 15.60 | 2 | 135.2 | 35.1 | 23.9 | 2.4 |
| −1 1 1 | 5.3986 | 16.41 | 2 | 73.5 | 9.3 | 29.0 | 3.2 |
| 1 1 −1 | 5.3859 | 16.45 | 2 | 77.2 | 10.3 | 12.4 | 0.6 |
| 1 0 2 | 5.3306 | 16.62 | 2 | 216.3 | 78.8 | 77.2 | 22.4 |
| 2 0 1 | 5.2374 | 16.92 | 2 | 95.0 | 14.7 | 27.5 | 2.7 |
| 0 2 1 | 5.2263 | 16.95 | 2 | 31.9 | 1.6 | 26.5 | 2.5 |
| 1 2 0 | 5.1851 | 17.09 | 2 | 62.9 | 6.3 | 11.2 | 0.4 |
| 0 0 2 | 5.1716 | 17.13 | 2 | 71.2 | 8.0 | 26.8 | 2.5 |
| 2 1 0 | 5.0881 | 17.42 | 2 | 140.0 | 30.0 | 51.9 | 9.2 |
| 1 2 2 | 4.8333 | 18.34 | 2 | 139.3 | 26.7 | 48.5 | 7.3 |
| 2 2 1 | 4.7546 | 18.65 | 2 | 66.3 | 5.8 | 9.9 | 0.3 |
| 2 2 2 | 4.4541 | 19.92 | 2 | 64.0 | 4.8 | 19.2 | 1.0 |
| 2 0 2 | 4.3630 | 20.34 | 2 | 68.4 | 5.2 | 36.0 | 3.3 |
| 0 2 −1 | 4.2100 | 21.09 | 2 | 62.5 | 4.0 | 15.6 | 0.6 |
| 0 1 −2 | 4.2038 | 21.12 | 2 | 50.2 | 2.6 | 39.3 | 3.6 |
| 1 −2 0 | 4.2004 | 21.13 | 2 | 119.9 | 14.8 | 40.5 | 3.9 |
| 2 −1 0 | 4.1483 | 21.40 | 2 | 104.6 | 10.9 | 36.3 | 3.0 |
| 2 0 −1 | 4.0692 | 21.82 | 2 | 65.0 | 4.1 | 22.4 | 1.1 |
| 1 2 −1 | 4.0022 | 22.19 | 2 | 56.8 | 3.0 | 8.7 | 0.2 |
| −1 1 2 | 3.9720 | 22.36 | 2 | 80.5 | 5.9 | 30.5 | 2.0 |
| 2 1 −1 | 3.9255 | 22.63 | 2 | 99.2 | 8.8 | 28.1 | 1.6 |
| 1 1 3 | 3.9071 | 22.74 | 2 | 78.2 | 5.4 | 21.5 | 0.9 |
| 1 3 1 | 3.8550 | 23.05 | 2 | 72.4 | 4.5 | 50.9 | 5.1 |
| 3 1 1 | 3.8057 | 23.36 | 2 | 92.7 | 7.2 | 31.1 | 1.9 |
| −2 1 1 | 3.6644 | 24.27 | 2 | 135.0 | 14.0 | 50.5 | 4.6 |
| 1 3 2 | 3.6639 | 24.27 | 2 | 56.5 | 2.5 | 14.4 | 0.4 |
| 1 0 3 | 3.6287 | 24.51 | 2 | 68.8 | 3.6 | 27.1 | 1.3 |
| 2 3 1 | 3.6274 | 24.52 | 2 | 163.4 | 20.1 | 62.7 | 6.9 |
| 2 3 2 | 3.5987 | 24.72 | 2 | 68.3 | 3.5 | 27.1 | 1.3 |
| 0 3 1 | 3.5779 | 24.87 | 2 | 67.6 | 3.3 | 22.1 | 0.8 |
| 0 1 3 | 3.5678 | 24.94 | 2 | 98.1 | 7.0 | 17.3 | 0.5 |
| 1 3 0 | 3.5627 | 24.97 | 2 | 96.9 | 6.8 | 40.8 | 2.8 |
| 3 0 1 | 3.5507 | 25.06 | 2 | 68.6 | 3.4 | 19.3 | 0.6 |
| 2 −1 2 | 3.5035 | 25.40 | 2 | 59.0 | 2.4 | 40.0 | 2.6 |
| 2 0 3 | 3.3844 | 26.31 | 2 | 61.2 | 2.4 | 36.8 | 2.1 |
| 2 3 0 | 3.2707 | 27.24 | 2 | 99.8 | 6.0 | 33.4 | 1.6 |
| 2 −2 0 | 3.2320 | 27.58 | 2 | 123.4 | 8.9 | 56.9 | 4.6 |
| 3 2 3 | 3.2204 | 27.68 | 2 | 96.7 | 5.5 | 33.2 | 1.5 |
| 3 3 2 | 3.1705 | 28.12 | 2 | 149.1 | 12.5 | 74.9 | 7.6 |
| 1 3 3 | 3.1562 | 28.25 | 2 | 77.2 | 3.3 | 11.4 | 0.2 |
| 1 −2 2 | 3.1325 | 28.47 | 2 | 112.0 | 6.9 | 43.6 | 2.5 |
| 0 3 −1 | 3.0452 | 29.30 | 2 | 93.8 | 4.5 | 35.3 | 1.6 |
| 3 −1 1 | 3.0404 | 29.35 | 2 | 387.6 | 77.3 | 277.8 | 96.3 |
| 0 1 −3 | 3.0390 | 29.37 | 2 | 106.9 | 5.9 | 40.3 | 2.0 |
| −1 3 1 | 3.0361 | 29.39 | 2 | 48.5 | 1.2 | 47.9 | 2.9 |
| 1 3 −1 | 3.0293 | 29.46 | 2 | 372.4 | 70.8 | 262.8 | 85.6 |
| −2 1 2 | 3.0216 | 29.54 | 2 | 88.0 | 3.9 | 32.7 | 1.3 |
| −1 1 3 | 2.9994 | 29.76 | 2 | 350.1 | 61.2 | 259.8 | 82.1 |
| 1 0 −3 | 2.9901 | 29.86 | 2 | 53.8 | 1.4 | 50.5 | 3.1 |
| 3 3 3 | 2.9694 | 30.07 | 2 | 428.1 | 89.5 | 289.5 | 100.0 |
| 1 4 1 | 2.8570 | 31.28 | 2 | 106.8 | 5.1 | 69.1 | 5.3 |
| 2 4 2 | 2.8558 | 31.30 | 2 | 119.0 | 6.3 | 58.4 | 3.8 |
| 4 1 1 | 2.8108 | 31.81 | 2 | 81.3 | 2.9 | 36.6 | 1.4 |
| −1 2 3 | 2.7838 | 32.13 | 2 | 120.2 | 6.1 | 61.9 | 4.0 |
| 2 3 −1 | 2.7772 | 32.21 | 2 | 77.6 | 2.5 | 27.5 | 0.8 |
| 4 2 1 | 2.7734 | 32.25 | 2 | 91.4 | 3.5 | 54.5 | 3.1 |
| 2 3 4 | 2.7143 | 32.97 | 2 | 81.6 | 2.7 | 26.9 | 0.7 |
| 0 1 4 | 2.6818 | 33.38 | 2 | 109.6 | 4.7 | 63.1 | 3.9 |
| 3 4 2 | 2.6725 | 33.50 | 2 | 79.7 | 2.5 | 35.7 | 1.2 |
| 2 0 4 | 2.6653 | 33.60 | 2 | 161.4 | 10.0 | 183.8 | 32.8 |
| 4 3 2 | 2.6604 | 33.66 | 2 | 98.7 | 3.7 | 39.8 | 1.5 |
| 4 1 3 | 2.6391 | 33.94 | 2 | 140.6 | 7.4 | 62.0 | 3.7 |
| 1 3 4 | 2.6263 | 34.11 | 2 | 90.4 | 3.0 | 22.9 | 0.5 |
| 1 4 3 | 2.6198 | 34.20 | 2 | 104.6 | 4.0 | 28.6 | 0.8 |
| 4 0 2 | 2.6187 | 34.21 | 2 | 89.0 | 2.9 | 39.0 | 1.4 |
| 0 4 2 | 2.6132 | 34.29 | 2 | 179.9 | 11.9 | 190.8 | 34.0 |
| 0 2 4 | 2.6073 | 34.37 | 2 | 90.3 | 3.0 | 25.6 | 0.6 |
| 3 4 3 | 2.5908 | 34.59 | 2 | 95.7 | 3.3 | 44.2 | 1.8 |
| 0 3 −2 | 2.5757 | 34.80 | 2 | 158.0 | 8.9 | 76.9 | 5.4 |
| 0 2 −3 | 2.5733 | 34.84 | 2 | 117.2 | 4.9 | 61.5 | 3.4 |
| 4 2 0 | 2.5441 | 35.25 | 2 | 146.8 | 7.5 | 186.4 | 30.8 |
| 3 −2 1 | 2.5349 | 35.38 | 2 | 103.2 | 3.7 | 48.7 | 2.1 |
| 2 0 −3 | 2.5070 | 35.79 | 2 | 126.4 | 5.3 | 54.3 | 2.5 |
| 3 0 −2 | 2.4906 | 36.03 | 2 | 197.8 | 12.9 | 83.7 | 6.0 |
| 1 −1 4 | 2.4299 | 36.96 | 2 | 94.6 | 2.8 | 38.0 | 1.2 |
| 2 −2 3 | 2.3996 | 37.45 | 2 | 158.9 | 7.7 | 71.1 | 4.0 |
| 1 4 −1 | 2.3966 | 37.50 | 2 | 96.5 | 2.8 | 54.7 | 2.4 |
| 4 −1 1 | 2.3874 | 37.65 | 2 | 143.0 | 6.1 | 63.1 | 3.1 |
| 3 4 4 | 2.3792 | 37.78 | 2 | 112.2 | 3.7 | 52.1 | 2.1 |
| 1 −4 0 | 2.3707 | 37.92 | 2 | 119.4 | 4.2 | 43.9 | 1.5 |
| 2 2 5 | 2.3500 | 38.27 | 2 | 122.0 | 4.3 | 48.9 | 1.8 |
| −1 4 2 | 2.3084 | 38.99 | 2 | 100.3 | 2.8 | 16.8 | 0.2 |
| 3 2 5 | 2.2925 | 39.27 | 2 | 58.9 | 0.9 | 58.1 | 2.5 |
| −1 2 4 | 2.2908 | 39.30 | 2 | 117.7 | 3.8 | 40.5 | 1.2 |
| 1 1 5 | 2.2751 | 39.58 | 2 | 116.6 | 3.6 | 54.0 | 2.1 |
| 1 5 2 | 2.2727 | 39.62 | 2 | 115.7 | 3.6 | 30.4 | 0.7 |
| 1 5 1 | 2.2570 | 39.91 | 2 | 128.0 | 4.3 | 37.2 | 1.0 |
| 2 5 3 | 2.2553 | 39.94 | 2 | 157.4 | 6.5 | 63.8 | 2.9 |
| 5 2 3 | 2.2511 | 40.02 | 2 | 112.9 | 3.3 | 56.9 | 2.3 |
| 5 2 1 | 2.2238 | 40.53 | 2 | 105.1 | 2.8 | 32.9 | 0.7 |
| 4 −1 3 | 2.1705 | 41.57 | 2 | 120.5 | 3.5 | 55.7 | 2.0 |
| 3 −3 0 | 2.1547 | 41.89 | 2 | 78.9 | 1.5 | 70.8 | 3.3 |
| 1 5 0 | 2.1432 | 42.13 | 2 | 83.5 | 1.6 | 62.4 | 2.5 |
| 0 2 5 | 2.1256 | 42.49 | 2 | 131.0 | 3.9 | 64.3 | 2.6 |
| 5 0 2 | 2.1234 | 42.54 | 2 | 105.0 | 2.5 | 30.6 | 0.6 |
| 2 4 5 | 2.1149 | 42.72 | 2 | 91.2 | 1.9 | 67.0 | 2.8 |
| −2 4 1 | 2.0932 | 43.18 | 2 | 110.1 | 2.7 | 38.6 | 0.9 |
| 3 1 −3 | 2.0609 | 43.90 | 2 | 105.6 | 2.4 | 33.8 | 0.7 |
| −2 1 4 | 2.0597 | 43.92 | 2 | 113.9 | 2.8 | 45.5 | 1.2 |
| 2 0 −4 | 2.0563 | 44.00 | 2 | 123.7 | 3.2 | 64.1 | 2.5 |
| 5 0 3 | 2.0472 | 44.21 | 2 | 109.7 | 2.5 | 41.7 | 1.0 |
| 1 −1 5 | 1.9902 | 45.54 | 2 | 149.3 | 4.4 | 73.9 | 3.1 |
| 3 2 −3 | 1.9479 | 46.59 | 2 | 115.9 | 2.5 | 56.6 | 1.7 |
| 3 6 2 | 1.9007 | 47.82 | 2 | 131.5 | 3.0 | 48.3 | 1.2 |
| 6 2 3 | 1.8997 | 47.84 | 2 | 101.8 | 1.8 | 73.9 | 2.8 |
| 2 −4 2 | 1.8905 | 48.09 | 2 | 293.0 | 14.9 | 220.1 | 24.8 |
| 1 −3 4 | 1.8472 | 49.29 | 2 | 120.7 | 2.4 | 59.7 | 1.7 |
| 2 2 −4 | 1.8449 | 49.36 | 2 | 294.0 | 14.1 | 223.9 | 24.5 |
| 2 4 6 | 1.8423 | 49.43 | 2 | 292.5 | 13.9 | 226.8 | 25.1 |
| 6 2 4 | 1.8358 | 49.62 | 2 | 309.9 | 15.5 | 236.1 | 27.0 |
| −4 2 2 | 1.8322 | 49.72 | 2 | 313.1 | 15.7 | 242.9 | 28.5 |
| 4 6 2 | 1.8137 | 50.27 | 2 | 299.7 | 14.1 | 221.2 | 23.2 |
| 4 1 −3 | 1.7764 | 51.40 | 2 | 158.5 | 3.7 | 86.8 | 3.4 |
| 2 −5 0 | 1.7675 | 51.67 | 2 | 125.5 | 2.3 | 89.5 | 3.6 |
| 4 6 1 | 1.7418 | 52.49 | 2 | 115.7 | 1.9 | 90.6 | 3.6 |
| 2 5 6 | 1.7180 | 53.28 | 2 | 124.8 | 2.1 | 96.4 | 4.0 |
| 5 6 4 | 1.7059 | 53.69 | 2 | 121.0 | 2.0 | 78.8 | 2.6 |
| 1 2 −5 | 1.6895 | 54.25 | 2 | 94.4 | 1.2 | 81.9 | 2.8 |
| 2 −1 6 | 1.6842 | 54.43 | 2 | 143.2 | 2.7 | 79.2 | 2.6 |
| 2 2 7 | 1.6628 | 55.19 | 2 | 135.1 | 2.3 | 86.7 | 3.1 |
| 3 7 4 | 1.6222 | 56.70 | 2 | 116.6 | 1.6 | 92.8 | 3.4 |
| 1 −3 5 | 1.6094 | 57.19 | 2 | 141.3 | 2.3 | 144.1 | 8.0 |
| 5 −1 5 | 1.6080 | 57.24 | 2 | 179.4 | 3.7 | 156.3 | 9.4 |
| 1 1 7 | 1.5898 | 57.96 | 2 | 188.1 | 4.0 | 155.8 | 9.2 |
| −3 5 1 | 1.5895 | 57.98 | 2 | 230.9 | 6.0 | 175.9 | 11.7 |
| 5 3 7 | 1.5824 | 58.26 | 2 | 133.3 | 2.0 | 146.8 | 8.1 |
| 1 7 1 | 1.5818 | 58.29 | 2 | 170.8 | 3.3 | 160.7 | 9.7 |
| −1 5 5 | 1.5690 | 58.81 | 2 | 209.4 | 4.8 | 179.6 | 11.9 |
| 3 7 5 | 1.5588 | 59.23 | 2 | 122.5 | 1.6 | 129.8 | 6.1 |
| 7 1 1 | 1.5497 | 59.61 | 2 | 232.9 | 5.8 | 183.8 | 12.2 |
| 5 1 −3 | 1.5469 | 59.73 | 2 | 151.4 | 2.4 | 150.4 | 8.2 |
| 5 5 −1 | 1.5453 | 59.80 | 2 | 206.6 | 4.5 | 176.3 | 11.2 |
| 7 5 3 | 1.5345 | 60.26 | 2 | 132.9 | 1.8 | 124.4 | 5.5 |
| 6 −2 2 | 1.5202 | 60.89 | 2 | 112.6 | 1.3 | 137.4 | 6.6 |
| 2 6 −2 | 1.5146 | 61.14 | 2 | 78.9 | 0.6 | 108.3 | 4.1 |
| −2 2 6 | 1.4997 | 61.81 | 2 | 46.7 | 0.2 | 107.0 | 3.9 |
| 6 6 6 | 1.4847 | 62.51 | 2 | 72.3 | 0.5 | 99.6 | 3.3 |
| 2 −6 1 | 1.4758 | 62.93 | 2 | 99.7 | 0.9 | 85.4 | 2.4 |
| 2 3 8 | 1.4477 | 64.29 | 2 | 108.4 | 1.1 | 88.6 | 2.5 |

### Limits

As a test, six supercells were drawn from the harmonic phonons' own distribution of displacements, with zero-point motion. This is the rms force that the harmonic constants miss in them, as a share of the whole, at the first of 100, 300 and 600 K where it passes 40%. A large share need not shift an element's mean frequency much.

| T (K) | All atoms of S399 | B | Al | P | Cl | Co | Cu |
| --- | --- | --- | --- | --- | --- | --- | --- |
| 300 | 62% | 28% | 25% | 29% | 64% | 35% | 87% |

Texture, absorption, anomalous scattering and diffuse scattering are left out. The peaks' angles have no error bar, since the learned potential's relaxed structure is too far from DFT's for their lines to be compared. No thermal expansion could be calculated for S399, so its cell is the static one, and a warm sample's lines would shift. The neutron pattern is the nuclei's alone, with no magnetic lines. Neutrons are strongly absorbed by natural B, and that absorption is left out. For these phonons DFT's structure of S399 was relaxed afresh in the learned potential, which changed it by 3.5% in volume and up to 0.32 Å in an atom's place. Only the thermal motion and expansion come from the result, which can differ from the search's structure too. With the force constants interpolated between the supercell's own wave vectors, S399 has imaginary modes down to 0.20i THz, which are left out of any sum that meets them. At q = (0, 1/2, 0) in the conventional cell's reciprocal axes, interpolation gives 0.20i THz, and a supercell that holds that wave vector gives 0.43 THz. So that mode is an artefact of the interpolation. In S399 62% of the rms force at 300 K isn't harmonic, so its values at that temperature and above are rough. No separate long-range electric term is added to the phonons, so the splitting of longitudinal from transverse optical modes is missing at Γ and rough near it. Fluorescence from Co would raise the background at this wavelength (copper Kα₁).

## Local structure and the atoms' vibrations of polymorph S399

The phonons here are calculated in the learned interatomic potential that was used for the structure search.

Total scattering and X-ray absorption fine structure see distances between atoms, blurred by vibration. Neighbours tend to move together, so the blur is less than their separate motions would give. For two atoms joined by the unit vector d, the mean square relative displacement is σ² = d·U₁·d + d·U₂·d − 2⟨(d·u₁)(d·u₂)⟩, where U is an atom's own mean square displacement and the last term is summed over all the phonons with their phases.

### Polymorph S399

The phonons are the learned potential's, from a supercell of 324 atoms and a mesh of 6×6×6 wave vectors. Distances are those of its static structure, with no thermal expansion.

#### Near contacts

Each row is a set of contacts that symmetry makes equal, in the first shell of its two elements. Two elements are listed if their shortest distance is within 1.25 times the larger of their nearest-neighbour distances. A shell ends at the widest gap in their distances that begins within 1.35 times the shortest. σ² is in Å². The last column is the share of the two atoms' separate motion at 300 K that their moving together removes.

| Pair | Length (Å) | In the primitive cell | σ² at 20 K | σ² at 100 K | σ² at 200 K | σ² at 300 K | σ² at 450 K | σ² at 600 K | Correlation |
| --- | --- | --- | --- | --- | --- | --- | --- | --- | --- |
| B–Cl | 1.730 | 1 | 0.0023 | 0.0023 | 0.0023 | 0.0024 | 0.0027 | 0.0030 | 98% |
| B–Cl | 1.734 | 1 | 0.0023 | 0.0023 | 0.0023 | 0.0024 | 0.0027 | 0.0031 | 99% |
| B–Cl | 1.751 | 1 | 0.0024 | 0.0024 | 0.0025 | 0.0026 | 0.0029 | 0.0034 | 98% |
| B–Cl | 1.833 | 1 | 0.0029 | 0.0030 | 0.0031 | 0.0034 | 0.0040 | 0.0048 | 95% |
| B–Cl | 1.850 | 1 | 0.0030 | 0.0031 | 0.0032 | 0.0035 | 0.0041 | 0.0049 | 93% |
| B–Cl | 1.851 | 1 | 0.0031 | 0.0032 | 0.0034 | 0.0038 | 0.0046 | 0.0056 | 92% |
| B–Cl | 1.889 | 1 | 0.0034 | 0.0035 | 0.0037 | 0.0041 | 0.0050 | 0.0061 | 92% |
| Al–Cl | 2.128 | 1 | 0.0023 | 0.0023 | 0.0025 | 0.0029 | 0.0037 | 0.0045 | 94% |
| Al–Cl | 2.130 | 1 | 0.0023 | 0.0024 | 0.0026 | 0.0031 | 0.0040 | 0.0050 | 95% |
| Al–Cl | 2.133 | 1 | 0.0023 | 0.0023 | 0.0026 | 0.0030 | 0.0038 | 0.0048 | 95% |
| Al–Cl | 2.141 | 1 | 0.0023 | 0.0024 | 0.0026 | 0.0030 | 0.0038 | 0.0048 | 94% |
| Al–Cl | 2.144 | 1 | 0.0023 | 0.0024 | 0.0026 | 0.0030 | 0.0039 | 0.0049 | 94% |
| Al–Cl | 2.146 | 1 | 0.0023 | 0.0024 | 0.0026 | 0.0030 | 0.0038 | 0.0048 | 94% |
| Al–Cl | 2.147 | 1 | 0.0024 | 0.0024 | 0.0026 | 0.0030 | 0.0039 | 0.0048 | 95% |
| Al–Cl | 2.147 | 1 | 0.0024 | 0.0024 | 0.0026 | 0.0031 | 0.0039 | 0.0049 | 95% |
| Al–Cl | 2.148 | 1 | 0.0024 | 0.0024 | 0.0026 | 0.0030 | 0.0039 | 0.0048 | 95% |
| Al–Cl | 2.153 | 1 | 0.0024 | 0.0024 | 0.0026 | 0.0031 | 0.0040 | 0.0050 | 94% |
| Al–Cl | 2.154 | 1 | 0.0024 | 0.0024 | 0.0026 | 0.0031 | 0.0040 | 0.0050 | 95% |
| Al–Cl | 2.155 | 1 | 0.0024 | 0.0024 | 0.0026 | 0.0031 | 0.0040 | 0.0050 | 95% |
| P–Cl | 1.928 | 1 | 0.0016 | 0.0016 | 0.0016 | 0.0018 | 0.0021 | 0.0025 | 97% |
| P–Cl | 1.936 | 1 | 0.0016 | 0.0016 | 0.0017 | 0.0018 | 0.0021 | 0.0026 | 99% |
| P–Cl | 1.937 | 1 | 0.0016 | 0.0016 | 0.0017 | 0.0018 | 0.0021 | 0.0026 | 98% |
| P–Cl | 1.941 | 1 | 0.0016 | 0.0016 | 0.0017 | 0.0018 | 0.0022 | 0.0026 | 98% |
| P–Cl | 2.009 | 1 | 0.0019 | 0.0019 | 0.0020 | 0.0023 | 0.0028 | 0.0035 | 97% |
| P–Cl | 2.024 | 1 | 0.0020 | 0.0020 | 0.0021 | 0.0024 | 0.0030 | 0.0037 | 98% |
| P–Cl | 2.026 | 1 | 0.0020 | 0.0020 | 0.0021 | 0.0024 | 0.0030 | 0.0038 | 97% |
| Cu–P | 2.165 | 1 | 0.0024 | 0.0027 | 0.0035 | 0.0046 | 0.0065 | 0.0084 | 93% |
| Co–Cl | 2.254 | 1 | 0.0024 | 0.0025 | 0.0030 | 0.0039 | 0.0053 | 0.0068 | 94% |
| Co–Cl | 2.265 | 1 | 0.0025 | 0.0026 | 0.0032 | 0.0041 | 0.0057 | 0.0073 | 94% |
| Co–Cl | 2.279 | 1 | 0.0025 | 0.0026 | 0.0033 | 0.0042 | 0.0059 | 0.0076 | 95% |
| Co–Cl | 2.281 | 1 | 0.0026 | 0.0027 | 0.0033 | 0.0043 | 0.0059 | 0.0077 | 94% |
| Co–Cl | 2.295 | 1 | 0.0026 | 0.0028 | 0.0035 | 0.0046 | 0.0064 | 0.0083 | 93% |
| Co–Cl | 2.307 | 1 | 0.0027 | 0.0028 | 0.0036 | 0.0047 | 0.0066 | 0.0086 | 94% |
| Co–Cl | 2.330 | 1 | 0.0029 | 0.0034 | 0.0048 | 0.0065 | 0.0092 | 0.0121 | 87% |
| Co–Cl | 2.340 | 1 | 0.0030 | 0.0035 | 0.0048 | 0.0065 | 0.0093 | 0.0122 | 91% |
| Cu–Cl | 2.181 | 1 | 0.0025 | 0.0026 | 0.0033 | 0.0043 | 0.0060 | 0.0077 | 95% |
| Cu–Cl | 2.186 | 1 | 0.0026 | 0.0030 | 0.0040 | 0.0054 | 0.0076 | 0.0099 | 92% |
| Cu–Cl | 2.190 | 1 | 0.0025 | 0.0027 | 0.0035 | 0.0046 | 0.0064 | 0.0084 | 94% |
| Cu–Cl | 2.203 | 1 | 0.0027 | 0.0031 | 0.0043 | 0.0058 | 0.0082 | 0.0107 | 91% |
| Cu–Cl | 2.205 | 1 | 0.0028 | 0.0036 | 0.0052 | 0.0071 | 0.0102 | 0.0133 | 91% |
| Cu–Cl | 2.223 | 1 | 0.0029 | 0.0034 | 0.0048 | 0.0065 | 0.0093 | 0.0122 | 91% |
| Cu–Cl | 2.228 | 1 | 0.0028 | 0.0033 | 0.0046 | 0.0062 | 0.0088 | 0.0115 | 92% |
| Cu–Cl | 2.232 | 1 | 0.0028 | 0.0032 | 0.0043 | 0.0058 | 0.0082 | 0.0107 | 92% |
| Cu–Cl | 2.242 | 1 | 0.0027 | 0.0030 | 0.0039 | 0.0052 | 0.0073 | 0.0096 | 94% |
| Cu–Cl | 2.254 | 1 | 0.0028 | 0.0032 | 0.0044 | 0.0060 | 0.0085 | 0.0111 | 89% |
| Cu–Cl | 2.262 | 1 | 0.0038 | 0.0064 | 0.0108 | 0.0155 | 0.0227 | 0.0301 | 85% |
| Cu–Cl | 2.314 | 1 | 0.0036 | 0.0044 | 0.0067 | 0.0094 | 0.0137 | 0.0180 | 89% |
| Cu–Cl | 2.326 | 1 | 0.0038 | 0.0050 | 0.0077 | 0.0109 | 0.0158 | 0.0209 | 84% |
| Cu–Cl | 2.332 | 1 | 0.0038 | 0.0049 | 0.0075 | 0.0106 | 0.0154 | 0.0203 | 86% |
| Cu–Cl | 2.334 | 1 | 0.0040 | 0.0052 | 0.0082 | 0.0116 | 0.0169 | 0.0223 | 85% |
| Cu–Cl | 2.339 | 1 | 0.0040 | 0.0053 | 0.0084 | 0.0119 | 0.0174 | 0.0230 | 82% |
| Cu–Cl | 2.341 | 1 | 0.0040 | 0.0057 | 0.0093 | 0.0133 | 0.0194 | 0.0257 | 80% |
| Cu–Cl | 2.341 | 1 | 0.0041 | 0.0055 | 0.0087 | 0.0124 | 0.0181 | 0.0239 | 85% |
| Cu–Cl | 2.364 | 1 | 0.0041 | 0.0053 | 0.0082 | 0.0117 | 0.0170 | 0.0224 | 84% |
| Cu–Cl | 2.367 | 1 | 0.0043 | 0.0057 | 0.0092 | 0.0130 | 0.0191 | 0.0252 | 82% |
| Cu–Cl | 2.378 | 1 | 0.0044 | 0.0062 | 0.0102 | 0.0146 | 0.0215 | 0.0284 | 78% |
| Cu–Cl | 2.380 | 1 | 0.0043 | 0.0059 | 0.0096 | 0.0137 | 0.0200 | 0.0265 | 83% |
| Cu–Cl | 2.388 | 1 | 0.0053 | 0.0093 | 0.0162 | 0.0236 | 0.0349 | 0.0463 | 77% |
| Cu–Cl | 2.420 | 1 | 0.0051 | 0.0079 | 0.0134 | 0.0194 | 0.0287 | 0.0380 | 75% |
| Cu–Cl | 2.422 | 1 | 0.0055 | 0.0089 | 0.0154 | 0.0224 | 0.0331 | 0.0439 | 75% |
| Cu–Cl | 2.472 | 1 | 0.0069 | 0.0141 | 0.0259 | 0.0381 | 0.0566 | 0.0753 | 70% |
| Cu–Cl | 2.487 | 1 | 0.0056 | 0.0095 | 0.0167 | 0.0243 | 0.0359 | 0.0477 | 70% |
| Cu–Cl | 2.515 | 1 | 0.0105 | 0.0303 | 0.0582 | 0.0867 | 0.1295 | 0.1724 | 44% |
| Cu–Cl | 2.529 | 1 | 0.0062 | 0.0103 | 0.0181 | 0.0265 | 0.0393 | 0.0521 | 65% |
| Cu–Cl | 2.551 | 1 | 0.0086 | 0.0200 | 0.0375 | 0.0555 | 0.0827 | 0.1101 | 49% |
| Cu–Cl | 2.650 | 1 | 0.0155 | 0.0509 | 0.0992 | 0.1481 | 0.2217 | 0.2953 | 30% |
| Cu–Cl | 2.783 | 1 | 0.0086 | 0.0195 | 0.0366 | 0.0542 | 0.0808 | 0.1075 | 38% |
| Co–Cu | 2.783 | 1 | 0.0051 | 0.0096 | 0.0173 | 0.0255 | 0.0378 | 0.0503 | 61% |
| Cu–Cu | 2.597 | 1 | 0.0045 | 0.0069 | 0.0120 | 0.0175 | 0.0260 | 0.0344 | 78% |
| Cu–Cu | 2.670 | 1 | 0.0057 | 0.0106 | 0.0194 | 0.0285 | 0.0424 | 0.0564 | 76% |
| Cu–Cu | 2.695 | 1 | 0.0057 | 0.0107 | 0.0197 | 0.0290 | 0.0431 | 0.0573 | 66% |

Where a shell is narrow, a measurement sees its thermal σ² and the static variance of its lengths added together. By kind, and split at any gap of over 0.2 Å, these are:

| Pair | Contacts in the primitive cell | Mean length (Å) | Static variance (Å²) | Thermal σ² at 20 K (Å²) | At 300 K | Range of lengths (Å) | Range of σ² at 300 K |
| --- | --- | --- | --- | --- | --- | --- | --- |
| B–Cl | 7 | 1.805 | 0.0037 | 0.0028 | 0.0032 | 1.730 to 1.889 | 0.0024 to 0.0041 |
| Al–Cl | 12 | 2.144 | 0.0001 | 0.0023 | 0.0030 | 2.128 to 2.155 | 0.0029 to 0.0031 |
| P–Cl | 7 | 1.972 | 0.0018 | 0.0018 | 0.0020 | 1.928 to 2.026 | 0.0018 to 0.0024 |
| Cu–P | 1 | 2.165 | 0.0000 | 0.0024 | 0.0046 | 2.165 to 2.165 | 0.0046 to 0.0046 |
| Co–Cl | 8 | 2.294 | 0.0008 | 0.0027 | 0.0049 | 2.254 to 2.340 | 0.0039 to 0.0065 |
| Cu–Cl | 32 | 2.357 | 0.0195 | 0.0048 | 0.0220 | 2.181 to 2.783 | 0.0043 to 0.1481 |
| Co–Cu | 1 | 2.783 | 0.0000 | 0.0051 | 0.0255 | 2.783 to 2.783 | 0.0255 to 0.0255 |
| Cu–Cu | 3 | 2.654 | 0.0017 | 0.0053 | 0.0250 | 2.597 to 2.695 | 0.0175 to 0.0290 |

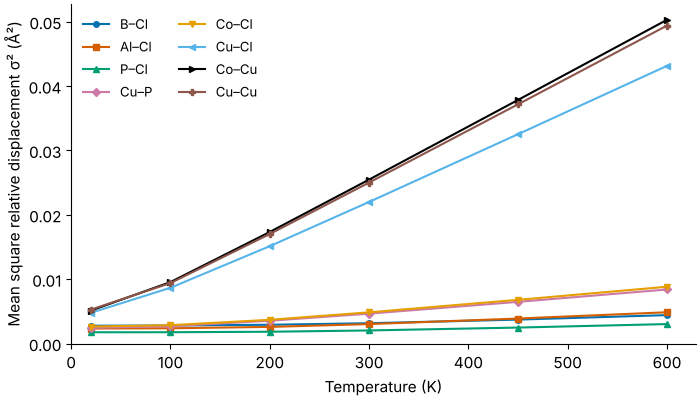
The mean σ² of each kind of near contact in S399. A stiff bond has a small value that rises slowly.

#### Pair distribution

Every pair within 13.5 Å adds a Gaussian of variance σ² at its distance. With ρᵢⱼ(r) the pairs of two elements per Å and per atom, each counted from both of its atoms, ρ the atoms per Å³ and w an element's weight, G(r) = Σ wᵢ·wⱼ·ρᵢⱼ(r)/(⟨w⟩²·r) − 4πr·ρ. Here ρ = 1/24.454. For X-rays w is taken as the atomic number, and for neutrons it is the natural element's scattering length in pymatgen's table. At 300 K, in 1/Å²:

| r (Å) | X-rays | neutrons |
| --- | --- | --- |
| 1.20 | −0.62 | −0.62 |
| 1.30 | −0.67 | −0.67 |
| 1.40 | −0.72 | −0.72 |
| 1.50 | −0.77 | −0.77 |
| 1.60 | −0.82 | −0.81 |
| 1.70 | −0.77 | −0.57 |
| 1.80 | −0.77 | −0.49 |
| 1.90 | −0.47 | −0.31 |
| 2.00 | −0.43 | −0.46 |
| 2.10 | 0.46 | 0.05 |
| 2.20 | 1.81 | 0.81 |
| 2.30 | 1.61 | 0.45 |
| 2.40 | 0.43 | −0.17 |
| 2.50 | −0.32 | −0.66 |
| 2.60 | −0.65 | −0.95 |
| 2.70 | −0.84 | −1.12 |
| 2.80 | −0.99 | −1.21 |
| 2.90 | −0.97 | −1.04 |
| 3.00 | −0.63 | −0.44 |
| 3.10 | −0.44 | −0.17 |
| 3.20 | −0.42 | −0.24 |
| 3.30 | −0.29 | −0.15 |
| 3.40 | 0.34 | 0.72 |
| 3.50 | 0.98 | 1.61 |
| 3.60 | 1.18 | 1.83 |
| 3.70 | 1.07 | 1.64 |
| 3.80 | 0.89 | 1.38 |
| 3.90 | 0.69 | 1.09 |
| 4.00 | 0.50 | 0.79 |
| 4.10 | 0.35 | 0.53 |
| 4.20 | 0.25 | 0.32 |
| 4.30 | 0.14 | 0.12 |
| 4.40 | −0.02 | −0.14 |
| 4.50 | −0.18 | −0.39 |
| 4.60 | −0.32 | −0.57 |
| 4.70 | −0.44 | −0.70 |
| 4.80 | −0.56 | −0.79 |
| 4.90 | −0.66 | −0.85 |
| 5.00 | −0.72 | −0.88 |
| 5.10 | −0.74 | −0.87 |
| 5.20 | −0.70 | −0.82 |
| 5.30 | −0.57 | −0.71 |
| 5.40 | −0.38 | −0.57 |
| 5.50 | −0.20 | −0.46 |
| 5.60 | −0.11 | −0.39 |
| 5.70 | −0.09 | −0.34 |
| 5.80 | −0.09 | −0.25 |
| 5.90 | −0.04 | −0.08 |
| 6.00 | 0.08 | 0.17 |
| 6.10 | 0.25 | 0.46 |
| 6.20 | 0.42 | 0.72 |
| 6.30 | 0.55 | 0.89 |
| 6.40 | 0.61 | 0.96 |
| 6.50 | 0.60 | 0.93 |
| 6.60 | 0.52 | 0.83 |
| 6.70 | 0.39 | 0.66 |
| 6.80 | 0.23 | 0.46 |
| 6.90 | 0.06 | 0.26 |
| 7.00 | −0.07 | 0.09 |
| 7.10 | −0.14 | −0.04 |
| 7.20 | −0.14 | −0.11 |
| 7.30 | −0.08 | −0.13 |
| 7.40 | 0.01 | −0.10 |
| 7.50 | 0.11 | −0.04 |
| 7.60 | 0.19 | 0.02 |
| 7.70 | 0.22 | 0.05 |
| 7.80 | 0.20 | 0.04 |
| 7.90 | 0.14 | −0.01 |
| 8.00 | 0.06 | −0.08 |

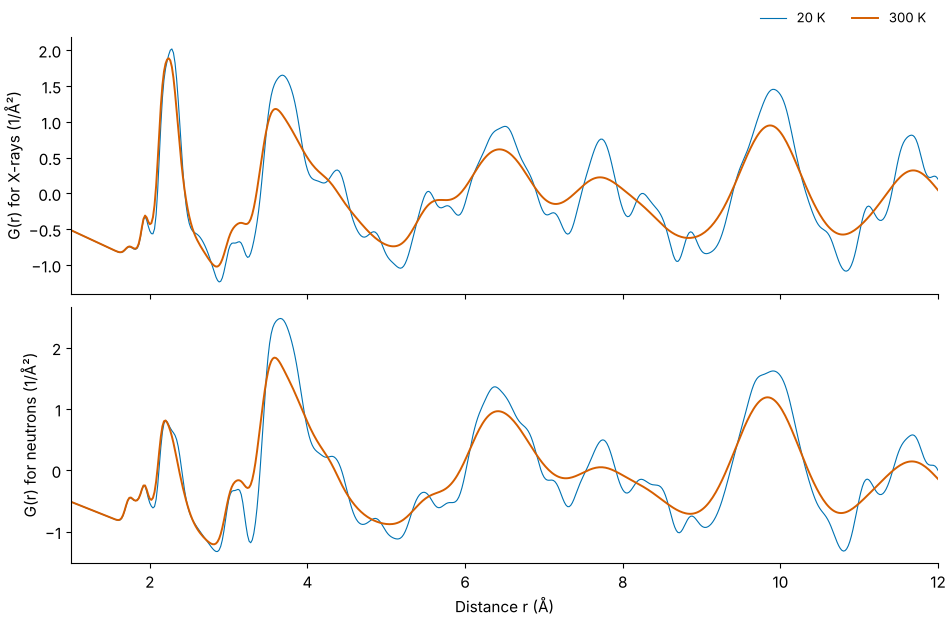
The reduced pair distribution function of S399 at 20 and 300 K, weighted for X-rays and for neutrons. The peaks' widths come from harmonic vibration alone, with no instrument's blur.

#### Kinetic energies and isotopes

An atom's kinetic energy K is half of its share of every mode's energy, and its mean force constant is its mass times its mean square angular frequency. K exceeds the classical 3kT/2 by an amount that, when hot, goes as the force constant over the mass, so among one element's sites the stiffest draws the heavy isotopes most. Modes too soft to count elsewhere are given their classical energy here. For a nominal isotope one unit heavier than the element's mean mass m, whether or not it has one, ln β = (K/kT − 3/2)/(m + 1), to first order in the mass. For the first site below at 300 K that is (66.483/25.852 − 1.5)/(10.81 + 1) = 90.74×10⁻³. Between two phases at equilibrium the difference of their 1000 ln β is the vibrational part of the fractionation, per thousand. In the heaviest elements the nucleus's size matters more.

| Element | Atoms | Nearest neighbour (Å) | K at 20 K (meV) | K at 300 K | K at 600 K | Force constant (N/m) | 1000 ln β at 300 K | At 600 K |
| --- | --- | --- | --- | --- | --- | --- | --- | --- |
| B | 1 | 1.833 | 59.096 | 66.483 | 93.120 | 279 | 90.74 | 25.49 |
| B | 1 | 1.730 | 63.971 | 72.454 | 97.553 | 369 | 110.30 | 32.75 |
| Al | 1 | 2.133 | 34.245 | 50.319 | 83.696 | 269 | 15.95 | 4.24 |
| Al | 1 | 2.130 | 34.191 | 50.262 | 83.663 | 267 | 15.88 | 4.22 |
| Al | 1 | 2.128 | 34.547 | 50.491 | 83.795 | 273 | 16.19 | 4.31 |
| P | 1 | 2.009 | 35.784 | 51.480 | 84.365 | 343 | 15.37 | 4.12 |
| P | 1 | 1.928 | 44.920 | 58.070 | 88.260 | 547 | 23.34 | 6.47 |
| Cl | 1 | 1.833 | 19.059 | 43.157 | 79.867 | 133 | 4.65 | 1.23 |
| Cl | 1 | 1.889 | 19.363 | 42.937 | 79.715 | 123 | 4.41 | 1.15 |
| Cl | 1 | 1.850 | 20.064 | 43.517 | 80.044 | 142 | 5.03 | 1.32 |
| Cl | 1 | 1.851 | 18.467 | 42.855 | 79.695 | 122 | 4.33 | 1.14 |
| Cl | 1 | 2.147 | 17.105 | 42.302 | 79.384 | 104 | 3.74 | 0.97 |
| Cl | 1 | 2.146 | 16.903 | 42.280 | 79.374 | 104 | 3.72 | 0.96 |
| Cl | 1 | 2.133 | 15.619 | 41.944 | 79.206 | 94 | 3.36 | 0.88 |
| Cl | 1 | 2.154 | 17.271 | 42.267 | 79.362 | 103 | 3.70 | 0.96 |
| Cl | 1 | 2.330 | 14.436 | 41.131 | 78.755 | 68 | 2.50 | 0.64 |
| Cl | 1 | 1.730 | 16.322 | 43.522 | 80.184 | 154 | 5.03 | 1.39 |
| Cl | 1 | 1.751 | 17.008 | 43.371 | 80.067 | 147 | 4.87 | 1.33 |
| Cl | 1 | 1.734 | 16.440 | 43.507 | 80.171 | 154 | 5.02 | 1.39 |
| Cl | 1 | 2.024 | 16.569 | 42.584 | 79.558 | 115 | 4.04 | 1.06 |
| Cl | 1 | 2.026 | 16.247 | 42.536 | 79.532 | 113 | 3.99 | 1.05 |
| Cl | 1 | 2.009 | 16.963 | 42.785 | 79.671 | 121 | 4.25 | 1.12 |
| Cl | 1 | 2.203 | 17.238 | 41.970 | 79.187 | 92 | 3.39 | 0.87 |
| Cl | 1 | 2.181 | 17.500 | 42.125 | 79.268 | 97 | 3.55 | 0.91 |
| Cl | 1 | 2.262 | 17.327 | 41.778 | 79.082 | 86 | 3.18 | 0.81 |
| Cl | 1 | 2.223 | 17.498 | 41.978 | 79.188 | 92 | 3.40 | 0.87 |
| Cl | 1 | 2.190 | 17.094 | 42.165 | 79.292 | 98 | 3.59 | 0.92 |
| Cl | 1 | 2.130 | 15.376 | 41.909 | 79.189 | 93 | 3.32 | 0.87 |
| Cl | 1 | 2.147 | 17.164 | 42.272 | 79.367 | 103 | 3.71 | 0.96 |
| Cl | 1 | 2.155 | 16.877 | 42.211 | 79.334 | 101 | 3.64 | 0.94 |
| Cl | 1 | 2.153 | 16.489 | 42.100 | 79.277 | 98 | 3.53 | 0.91 |
| Cl | 1 | 2.144 | 17.384 | 42.308 | 79.387 | 104 | 3.75 | 0.97 |
| Cl | 1 | 2.128 | 16.049 | 42.079 | 79.278 | 98 | 3.50 | 0.91 |
| Cl | 1 | 2.148 | 17.268 | 42.385 | 79.427 | 107 | 3.83 | 0.99 |
| Cl | 1 | 2.141 | 16.415 | 42.113 | 79.289 | 99 | 3.54 | 0.92 |
| Cl | 1 | 1.937 | 19.080 | 44.017 | 80.367 | 162 | 5.56 | 1.49 |
| Cl | 1 | 1.928 | 20.020 | 44.290 | 80.516 | 171 | 5.85 | 1.57 |
| Cl | 1 | 1.936 | 19.106 | 44.025 | 80.372 | 163 | 5.57 | 1.49 |
| Cl | 1 | 1.941 | 19.033 | 43.950 | 80.327 | 160 | 5.49 | 1.47 |
| Cl | 1 | 2.242 | 16.086 | 41.651 | 79.021 | 83 | 3.05 | 0.78 |
| Cl | 1 | 2.232 | 16.760 | 41.874 | 79.137 | 90 | 3.29 | 0.84 |
| Cl | 1 | 2.205 | 16.935 | 41.987 | 79.197 | 93 | 3.41 | 0.87 |
| Cl | 1 | 2.186 | 16.446 | 41.946 | 79.177 | 92 | 3.36 | 0.86 |
| Co | 1 | 2.254 | 15.494 | 41.660 | 79.032 | 139 | 1.86 | 0.48 |
| Co | 1 | 2.265 | 16.073 | 41.885 | 79.147 | 150 | 2.01 | 0.51 |
| Cu | 1 | 2.334 | 8.209 | 39.572 | 77.957 | 41 | 0.48 | 0.12 |
| Cu | 1 | 2.339 | 8.796 | 39.654 | 77.998 | 45 | 0.53 | 0.13 |
| Cu | 1 | 2.186 | 9.640 | 40.224 | 78.297 | 75 | 0.87 | 0.22 |
| Cu | 1 | 2.232 | 8.685 | 39.807 | 78.078 | 53 | 0.62 | 0.16 |
| Cu | 1 | 2.181 | 10.349 | 40.313 | 78.342 | 80 | 0.92 | 0.24 |
| Cu | 1 | 2.205 | 7.807 | 39.828 | 78.093 | 54 | 0.63 | 0.16 |
| Cu | 1 | 2.314 | 8.639 | 39.664 | 78.004 | 45 | 0.53 | 0.13 |
| Cu | 1 | 2.190 | 10.593 | 40.334 | 78.351 | 81 | 0.93 | 0.24 |
| Cu | 1 | 2.165 | 12.066 | 40.610 | 78.491 | 95 | 1.10 | 0.28 |

### Limits

As a test, six supercells were drawn from the harmonic phonons' own distribution of displacements, with zero-point motion. This is the rms force that the harmonic constants miss in them, as a share of the whole, at the first of 100, 300 and 600 K where it passes 40%. A large share need not shift an element's mean frequency much.

| T (K) | All atoms of S399 | B | Al | P | Cl | Co | Cu |
| --- | --- | --- | --- | --- | --- | --- | --- |
| 300 | 62% | 28% | 25% | 29% | 64% | 35% | 87% |

The motion is harmonic, so the peaks are symmetric. These values have no error bar of their own. For these phonons DFT's structure of S399 was relaxed afresh in the learned potential, which changed it by 3.5% in volume and up to 0.32 Å in an atom's place. The phonons are those of the result, which can differ from the search's structure too. With the force constants interpolated between the supercell's own wave vectors, S399 has imaginary modes down to 0.20i THz, which are left out of any sum that meets them. At q = (0, 1/2, 0) in the conventional cell's reciprocal axes, interpolation gives 0.20i THz, and a supercell that holds that wave vector gives 0.43 THz. So that mode is an artefact of the interpolation. The potential has no spins, so magnetic order, its heat capacity and its coupling to the lattice are left out. In S399 62% of the rms force at 300 K isn't harmonic, so its values at that temperature and above are rough. No separate long-range electric term is added to the phonons, so the splitting of longitudinal from transverse optical modes is missing at Γ and rough near it. The Cu–Cl shell has no clear end, as the next distance after 2.783 Å is 2.996 Å. Neutrons are strongly absorbed by natural B, and that absorption is left out.

## Optical properties of Al3Co2Cu9B2P2Cl36 in polymorph S399

It is one ordered structure, in space group P1.

#### Set-up

The cell has 54 atoms, and these vectors in Å, which fix the axes x, y and z and all fractional coordinates: a₁ = (11.4669, -0.0071, -0.0721); a₂ = (4.2927, 10.7580, -0.0671); a₃ = (4.8724, 2.8863, 10.3020). The ground state is that of r²SCAN+rVV10 in VASP, at 600 eV on a 2×2×2 mesh, with 410 valence electrons. A Hubbard U − J of 2.7 eV on the d shell of Co is added, as calculated in VASP for this composition, chosen within the range tried to match HSE06's moment, and the structure is kept as it was relaxed, without a U and with the relaxation's own spins. The spins are in the lowest collinear order that was found for a cell of 54 atoms, with opposed sublattices. Another run from that start ended 0.34 eV per cell lower, at E0 = -435.37810 eV, so this one has probably filled other orbitals of an open shell than the lowest state does.

```
       N       E                     dE             d eps       ncg     rms          rms(c)
DAV:   1     0.406723582755E+04    0.40672E+04   -0.19969E+05 12195   0.185E+03
DAV:   2     0.200124347661E+03   -0.38671E+04   -0.36325E+04 12990   0.560E+02
DAV:   3    -0.495529224440E+03   -0.69565E+03   -0.68103E+03 15585   0.257E+02
DAV:   4    -0.551210813085E+03   -0.55682E+02   -0.54523E+02 14625   0.779E+01
DAV:   5    -0.556585386133E+03   -0.53746E+01   -0.52928E+01 14565   0.232E+01
DAV:   6    -0.557078588964E+03   -0.49320E+00   -0.47957E+00 11955   0.638E+00    0.490E+01
DAV:   7    -0.438523896610E+03    0.11855E+03   -0.22318E+02 15585   0.167E+02    0.566E+01
DAV:   8    -0.433866790589E+03    0.46571E+01   -0.77852E+01 14970   0.147E+02    0.327E+01
DAV:   9    -0.434360992562E+03   -0.49420E+00   -0.54723E+00 15915   0.395E+01    0.393E+01
DAV:  10    -0.433130694508E+03    0.12303E+01   -0.16881E+00 14655   0.356E+01    0.264E+01
DAV:  11    -0.433597555367E+03   -0.46686E+00   -0.10531E+01 15480   0.480E+01    0.166E+01
DAV:  12    -0.433744163342E+03   -0.14661E+00   -0.45417E+00 15345   0.179E+01    0.133E+01
DAV:  13    -0.433607730289E+03    0.13643E+00   -0.36079E+00 15255   0.136E+01    0.103E+01
DAV:  14    -0.433700380291E+03   -0.92650E-01   -0.15820E+00 15480   0.209E+01    0.627E+00
DAV:  15    -0.433975373027E+03   -0.27499E+00   -0.24251E-01 15405   0.504E+00    0.572E+00
DAV:  16    -0.434633780517E+03   -0.65841E+00   -0.32193E-01 15885   0.156E+01    0.394E+00
DAV:  17    -0.434905412758E+03   -0.27163E+00   -0.34298E-01 15960   0.136E+01    0.244E+00
DAV:  18    -0.434997452062E+03   -0.92039E-01   -0.11604E-01 15660   0.560E+00    0.182E+00
DAV:  19    -0.435004464107E+03   -0.70120E-02   -0.32398E-02 15675   0.279E+00    0.157E+00
DAV:  20    -0.435017321195E+03   -0.12857E-01   -0.21484E-02 16215   0.349E+00    0.131E+00
DAV:  21    -0.435036219971E+03   -0.18899E-01   -0.40231E-02 15705   0.578E+00    0.909E-01
DAV:  22    -0.435040381857E+03   -0.41619E-02   -0.23285E-02 16155   0.322E+00    0.645E-01
DAV:  23    -0.435042114751E+03   -0.17329E-02   -0.79507E-03 16245   0.171E+00    0.524E-01
DAV:  24    -0.435042226513E+03   -0.11176E-03   -0.15665E-03 16035   0.929E-01    0.446E-01
DAV:  25    -0.435042198751E+03    0.27762E-04   -0.18630E-03 15810   0.144E+00    0.335E-01
DAV:  26    -0.435042226918E+03   -0.28167E-04   -0.17407E-03 15840   0.113E+00    0.259E-01
DAV:  27    -0.435042408226E+03   -0.18131E-03   -0.49568E-04 14745   0.368E-01    0.235E-01
DAV:  28    -0.435042509816E+03   -0.10159E-03   -0.75063E-05  9285   0.221E-01    0.222E-01
DAV:  29    -0.435042651124E+03   -0.14131E-03   -0.83153E-05  8805   0.207E-01    0.212E-01
DAV:  30    -0.435042381220E+03    0.26990E-03   -0.12086E-04  8595   0.211E-01    0.217E-01
DAV:  31    -0.435041513440E+03    0.86778E-03   -0.15084E-03 13020   0.697E-01    0.237E-01
DAV:  32    -0.435040535942E+03    0.97750E-03   -0.25621E-03 14520   0.785E-01    0.247E-01
DAV:  33    -0.435039851401E+03    0.68454E-03   -0.23101E-03 13230   0.702E-01    0.250E-01
DAV:  34    -0.435039327594E+03    0.52381E-03   -0.18199E-03 12810   0.699E-01    0.233E-01
DAV:  35    -0.435038829411E+03    0.49818E-03   -0.15683E-03 14835   0.974E-01    0.183E-01
DAV:  36    -0.435038824587E+03    0.48236E-05   -0.63817E-04 14925   0.622E-01    0.137E-01
DAV:  37    -0.435038808715E+03    0.15872E-04   -0.15240E-04 11400   0.301E-01
   1 F= -.43503881E+03 E0= -.43503881E+03  d E =-.394664E-20  mag=    -0.0103
```

Its density was then held while many empty bands were found on other meshes. ε₂ is the sum of the squared dipoles of all the vertical transitions at each energy, broadened by Gaussians of 0.1 eV, since tetrahedra need too much memory in so large a cell. This treats electrons and holes as independent, so it has no excitons, no local fields and no transitions that need a phonon. These are the optical run's main settings.

```
ENCUT = 600
NBANDS = 557
ISMEAR = 0
SIGMA = 0.1
ISPIN = 2
LDAU = True
LDAUL = -1 -1 -1 -1 2 -1
LDAUU = 0.0 0.0 0.0 0.0 2.7 0.0
METAGGA = R2SCAN
LUSE_VDW = True
BPARAM = 11.95
CPARAM = 0.0093
ICHARG = 11
LOPTICS = True
OMEGAMAX = 120
NEDOS = 12001
CSHIFT = 1e-06
```

#### Convergence

On the 1×1×1 mesh VASP's real part begins with the static tensor:

```
  frequency dependent      REAL DIELECTRIC FUNCTION (independent particle, no local field effects) density-density
     E(ev)        X           Y           Z
    0.000000    3.534024    3.624515    3.633542
```

On the 2×2×2 mesh VASP's real part begins with the static tensor:

```
  frequency dependent      REAL DIELECTRIC FUNCTION (independent particle, no local field effects) density-density
     E(ev)        X           Y           Z
    0.000000    3.495996    3.611631    3.608853
```

| Mesh | Distinct points | Bands | Complete to (eV) | Least direct gap (eV) | ε₁(0) along x | Along y | Along z | Mean |
| --- | --- | --- | --- | --- | --- | --- | --- | --- |
| 1×1×1 | 1 | 600 | 23.54 | 1.216 | 3.534 | 3.624 | 3.633 | 3.597 |
| 2×2×2 | 8 | 600 | 23.39 | 1.206 | 3.496 | 3.611 | 3.608 | 3.572 |

A run is complete up to its top band's lowest level, measured from the valence top. VASP rounds the number of bands up to suit its processors, so two meshes can have unlike numbers. The finer mesh is the one used from here on. As a check, the static limit was also summed directly from the dipoles at the mesh's points, as ε = 1 + (8π e²/V) Σ w r²/ΔE, where r² is the squared dipole as a mean over x, y and z, with e² = 14.400 eV Å, V = 1276.29 Å³ and w each point's weight with its spins. That gives 3.572, against 3.572 from VASP. Up to 21 eV, where both runs are complete, this sum is 3.548 on the coarser mesh and 3.522 on the finer. The table shows how this sum and the oscillator strengths build up with the transitions' energy.

| Up to (eV) | ε₁(0) so far | Electrons' worth of strength |
| --- | --- | --- |
| 2 | 1.039 | 0.09 |
| 3 | 1.133 | 0.68 |
| 4 | 1.233 | 1.78 |
| 5 | 1.357 | 4.15 |
| 6 | 1.520 | 8.79 |
| 7 | 1.721 | 16.62 |
| 8 | 1.912 | 26.55 |
| 9 | 2.155 | 42.90 |
| 10 | 2.421 | 65.16 |
| 12 | 2.926 | 121.39 |
| 14 | 3.215 | 165.85 |
| 16 | 3.368 | 197.46 |
| 18 | 3.451 | 219.47 |
| 20 | 3.504 | 236.99 |
| 22 | 3.537 | 250.26 |
| 24 | 3.556 | 259.43 |
| 26 | 3.565 | 264.86 |
| 28 | 3.569 | 267.52 |
| 30 | 3.570 | 268.27 |
| all | 3.572 | 272.30 |

A complete set of bands would give about the cell's 410 electrons, so 138 are missing, all in transitions above 23.39 eV. One electron's strength at the energy ΔE adds (4π e² ħ²/mV)/ΔE² = 1.08 eV²/ΔE² to the static permittivity. So the permittivity here is too low, by at most 138 × 1.08/23.39² = 0.27, and by less as far as those transitions lie higher.

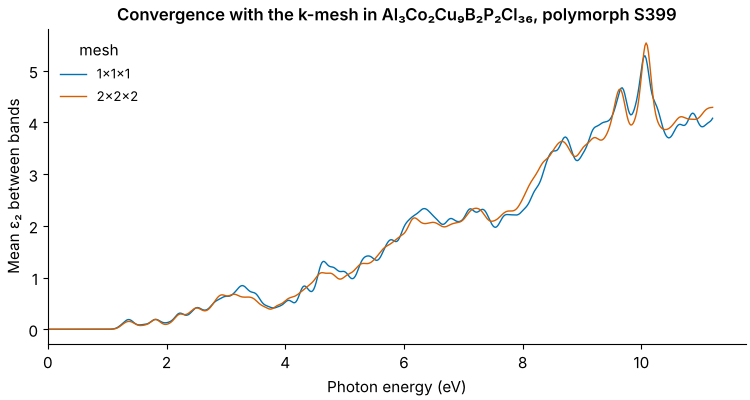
The mean ε₂ of transitions between bands on each k-mesh, as calculated, with no shift and no further smoothing.

#### The gap

The band edges were sought on the finer mesh and in a further run at the held density, at Γ and at the points where the band edges lay without a U. These are VASP's levels in eV round the gap, where the edges and the least direct gap lie.

```
 spin component 1
 k-point     2 :      -0.3333   -0.3333    0.3333
  band No.  band energies     occupation
    204       2.1999      1.00000
    205       2.2955      1.00000
    206       3.5097      0.00000
    207       4.5945      0.00000
 spin component 1
 k-point     3 :       0.0000    0.0000    0.0000
  band No.  band energies     occupation
    204       2.1935      1.00000
    205       2.2696      1.00000
    206       3.4858      0.00000
    207       4.5949      0.00000
 spin component 1
 k-point     1 :       0.5000    0.5000    0.5000
  band No.  band energies     occupation
    204       2.1841      1.00000
    205       2.2900      1.00000
    206       3.4961      0.00000
    207       4.5956      0.00000
```

So r²SCAN+rVV10+U has the valence top at (-0.333, -0.333, 0.333), spin 1 and the conduction bottom at Γ, spin 1, and its gap is 3.4858 − 2.2955 = 1.190 eV. The least direct gap is 1.206 eV, at (0.5, 0.5, 0.5), spin 1.

A semilocal functional tends to make gaps too narrow, so the levels were calculated again in the hybrid HSE06, with no U. On the mesh first chosen it gave no result, so a second one stands in. It was run at 500 eV on a 1×1×1 mesh, with the points where the band edges lay without a U added at no weight where the mesh lacks them. r²SCAN+U was run first with the same settings and no rVV10, to give the starting orbitals and a gap to compare with.

```
 spin component 1
 k-point     1 :       0.0000    0.0000    0.0000
  band No.  band energies     occupation
    204       2.2108      1.00000
    205       2.2976      1.00000
    206       3.4892      0.00000
    207       4.8186      0.00000
 k-point     2 :      -0.3333   -0.3333    0.3333
  band No.  band energies     occupation
    204       2.2194      1.00000
    205       2.3257      1.00000
    206       3.5124      0.00000
    207       4.8194      0.00000
 spin component 2
 k-point     1 :       0.0000    0.0000    0.0000
  band No.  band energies     occupation
    204       2.2404      1.00000
    205       2.2779      1.00000
    206       3.4921      0.00000
    207       4.3351      0.00000
 k-point     2 :      -0.3333   -0.3333    0.3333
  band No.  band energies     occupation
    204       2.2457      1.00000
    205       2.3074      1.00000
    206       3.5133      0.00000
    207       4.3377      0.00000
```

Its gap is 3.4892 − 2.3257 = 1.163 eV, and its least direct gap among these few points 1.187 eV. The hybrid then took these settings and cycles.

```
ENCUT = 500
NBANDS = 224
ISPIN = 2
GGA = PE
LHFCALC = True
HFSCREEN = 0.20787
PRECFOCK = Fast
```

```
       N       E                     dE             d eps       ncg     rms          rms(c)
DAV:   1    -0.238209748492E+03   -0.23821E+03   -0.65115E+00  3136   0.248E+01    0.535E+00
DAV:   2    -0.238348335928E+03   -0.13859E+00   -0.24570E+00  3224   0.170E+01    0.990E+00
DAV:   3    -0.238355555162E+03   -0.72192E-02   -0.37297E-01  3432   0.687E+00    0.854E+00
DAV:   4    -0.238356763278E+03   -0.12081E-02   -0.81048E-02  3312   0.156E+00    0.730E+00
DAV:   5    -0.238352862807E+03    0.39005E-02   -0.91294E-03  2088   0.144E+00    0.559E+00
DAV:   6    -0.238350449633E+03    0.24132E-02   -0.40301E-03  1672   0.851E-01    0.422E+00
DAV:   7    -0.238349225045E+03    0.12246E-02   -0.28876E-03  1432   0.466E-01    0.317E+00
DAV:   8    -0.238348510253E+03    0.71479E-03   -0.11004E-03  1120   0.413E-01    0.238E+00
DAV:   9    -0.238348133520E+03    0.37673E-03   -0.11744E-03  1120   0.411E-01
   1 F= -.23834813E+03 E0= -.23834813E+03  d E =-.107166E-26  mag=     0.0000
```

These are its levels at every point that was run.

```
 spin component 1
 k-point     1 :       0.0000    0.0000    0.0000
  band No.  band energies     occupation
    204       1.2160      1.00000
    205       1.2959      1.00000
    206       3.8864      0.00000
    207       5.0842      0.00000
 k-point     2 :      -0.3333   -0.3333    0.3333
  band No.  band energies     occupation
    204       1.2092      1.00000
    205       1.3332      1.00000
    206       3.9108      0.00000
    207       5.0724      0.00000
 spin component 2
 k-point     1 :       0.0000    0.0000    0.0000
  band No.  band energies     occupation
    204       1.2418      1.00000
    205       1.2834      1.00000
    206       3.8885      0.00000
    207       4.5588      0.00000
 k-point     2 :      -0.3333   -0.3333    0.3333
  band No.  band energies     occupation
    204       1.2355      1.00000
    205       1.3139      1.00000
    206       3.9110      0.00000
    207       4.5608      0.00000
```

The valence top lies at (-0.333, -0.333, 0.333) in spin 1 and the conduction bottom at Γ in spin 1, so the gap is 3.8864 − 1.3332 = 2.553 eV. Among these points the least direct gap is 2.578 eV, at (-0.333, -0.333, 0.333). At the same settings the hybrid thus changes the gap by +1.390 eV. Those settings, with no rVV10, a lower cutoff and fewer points, take the gap from r²SCAN+rVV10+U's 1.190 to 1.163 eV, which no error bar here covers. Against the gap of the spectrum's own bands, HSE06's lies 2.5532 − 1.1903 = 1.3629 eV higher. Moving all their empty levels up by that puts their least direct gap at 1.206 + 1.363 = 2.57 eV.

These are the gaps within each spin, from the levels of those two runs.

| Spin | r²SCAN+U (eV) | HSE06 (eV) | Change |
| --- | --- | --- | --- |
| 1 | 1.164 | 2.553 | +1.389 |
| 2 | 1.184 | 2.574 | +1.390 |

Spin–orbit coupling was left out, since without a U no p, d or f shell of arsenic or a heavier element makes up 5% of either band edge.

#### Which transitions are allowed

A transition's oscillator strength along an axis is f = ΔE |r|² / (ħ²/2m), with r the dipole between its two states, read from VASP's file WAVEDER. It is added up over degenerate levels, for one spin. ħ²/2m is 3.810 eV Å². Here and below, physical constants are CODATA's. V1 is the highest filled band and C1 the lowest empty one. Here a transition counts as allowed if f reaches 0.05 along some axis, as forbidden if it stays under 0.001, and as weak in between. These are the lowest at the points of the further run, among those from at most the 11 highest filled bands to at most the 7 lowest empty ones, with r²SCAN+rVV10+U's own energies.

At (0.5, 0.5, 0.5):

| ΔE (eV) | Spin | From | To | r² along x, y, z (Å²) | f along x | f along y | f along z | Kind |
| --- | --- | --- | --- | --- | --- | --- | --- | --- |
| 1.206 | 1 | V1 (Cu d 84% and Cl p 12%) | C1 (Cl p 57% and P s 34%) | 0.0003, 0.0001, 0.0030 | 0.0001 | 0.0000 | 0.0010 | forbidden |
| 1.213 | 2 | V1 (Cu d 85% and Cl p 12%) | C1 (Cl p 57% and P s 34%) | 0.0041, 0.0001, 0.0050 | 0.0013 | 0.0000 | 0.0016 | weak |
| 1.292 | 2 | V2 (Cu d 86% and Cl p 11%) | C1 (Cl p 57% and P s 34%) | 0.0169, 0.0012, 0.0186 | 0.0057 | 0.0004 | 0.0063 | weak |
| 1.312 | 1 | V2 (Cu d 86% and Cl p 11%) | C1 (Cl p 57% and P s 34%) | 0.0198, 0.0025, 0.0156 | 0.0068 | 0.0009 | 0.0054 | weak |
| 1.342 | 1 | V3 (Cu d 86% and Cl p 10%) | C1 (Cl p 57% and P s 34%) | 0.0000, 0.0061, 0.0008 | 0.0000 | 0.0022 | 0.0003 | weak |
| 1.346 | 2 | V3 (Cu d 89%) | C1 (Cl p 57% and P s 34%) | 0.0002, 0.0035, 0.0013 | 0.0001 | 0.0013 | 0.0005 | weak |
| 1.362 | 1 | V4 (Cu d 88%) | C1 (Cl p 57% and P s 34%) | 0.0035, 0.0005, 0.0016 | 0.0012 | 0.0002 | 0.0006 | weak |
| 1.364 | 2 | V4 (Cu d 88%) | C1 (Cl p 57% and P s 34%) | 0.0022, 0.0000, 0.0010 | 0.0008 | 0.0000 | 0.0004 | forbidden |
| 1.403 | 2 | V5 (Cu d 86%) | C1 (Cl p 57% and P s 34%) | 0.0141, 0.0214, 0.0000 | 0.0052 | 0.0079 | 0.0000 | weak |
| 1.418 | 1 | V5 (Cu d 87%) | C1 (Cl p 57% and P s 34%) | 0.0038, 0.0186, 0.0001 | 0.0014 | 0.0069 | 0.0000 | weak |
| 1.438 | 1 | V6 (Cu d 89%) | C1 (Cl p 57% and P s 34%) | 0.0017, 0.0022, 0.0019 | 0.0006 | 0.0008 | 0.0007 | forbidden |
| 1.440 | 2 | V6 (Cu d 91%) | C1 (Cl p 57% and P s 34%) | 0.0037, 0.0011, 0.0004 | 0.0014 | 0.0004 | 0.0001 | weak |

At (-0.333, -0.333, 0.333):

| ΔE (eV) | Spin | From | To | r² along x, y, z (Å²) | f along x | f along y | f along z | Kind |
| --- | --- | --- | --- | --- | --- | --- | --- | --- |
| 1.214 | 1 | V1 (Cu d 84% and Cl p 11%) | C1 (Cl p 57% and P s 34%) | 0.0013, 0.0057, 0.0068 | 0.0004 | 0.0018 | 0.0022 | weak |
| 1.223 | 2 | V1 (Cu d 86% and Cl p 11%) | C1 (Cl p 57% and P s 34%) | 0.0016, 0.0039, 0.0068 | 0.0005 | 0.0012 | 0.0022 | weak |
| 1.287 | 2 | V2 (Cu d 86% and Cl p 11%) | C1 (Cl p 57% and P s 34%) | 0.0041, 0.0264, 0.0233 | 0.0014 | 0.0089 | 0.0079 | weak |
| 1.310 | 1 | V2 (Cu d 86% and Cl p 11%) | C1 (Cl p 57% and P s 34%) | 0.0051, 0.0303, 0.0216 | 0.0018 | 0.0104 | 0.0074 | weak |
| 1.368 | 2 | V3 (Cu d 88%) | C1 (Cl p 57% and P s 34%) | 0.0006, 0.0037, 0.0029 | 0.0002 | 0.0013 | 0.0010 | weak |
| 1.371 | 1 | V3 (Cu d 86% and Cl p 10%) | C1 (Cl p 57% and P s 34%) | 0.0041, 0.0039, 0.0072 | 0.0015 | 0.0014 | 0.0026 | weak |
| 1.390 | 1 | V4 (Cu d 87%) | C1 (Cl p 57% and P s 34%) | 0.0057, 0.0109, 0.0004 | 0.0021 | 0.0040 | 0.0001 | weak |
| 1.403 | 2 | V4 (Cu d 87%) | C1 (Cl p 57% and P s 34%) | 0.0138, 0.0092, 0.0000 | 0.0051 | 0.0034 | 0.0000 | weak |
| 1.415 | 2 | V5 (Cu d 88%) | C1 (Cl p 57% and P s 34%) | 0.0032, 0.0031, 0.0016 | 0.0012 | 0.0011 | 0.0006 | weak |
| 1.425 | 1 | V5 (Cu d 88%) | C1 (Cl p 57% and P s 34%) | 0.0015, 0.0013, 0.0006 | 0.0006 | 0.0005 | 0.0002 | forbidden |
| 1.440 | 1 | V6 (Cu d 88%) | C1 (Cl p 57% and P s 34%) | 0.0120, 0.0075, 0.0022 | 0.0046 | 0.0029 | 0.0008 | weak |
| 1.450 | 2 | V6 (Cu d 89%) | C1 (Cl p 57% and P s 34%) | 0.0096, 0.0073, 0.0006 | 0.0037 | 0.0028 | 0.0002 | weak |

At Γ:

| ΔE (eV) | Spin | From | To | r² along x, y, z (Å²) | f along x | f along y | f along z | Kind |
| --- | --- | --- | --- | --- | --- | --- | --- | --- |
| 1.216 | 1 | V1 (Cu d 84% and Cl p 11%) | C1 (Cl p 56% and P s 34%) | 0.0072, 0.0014, 0.0009 | 0.0023 | 0.0004 | 0.0003 | weak |
| 1.229 | 2 | V1 (Cu d 86% and Cl p 11%) | C1 (Cl p 56% and P s 34%) | 0.0028, 0.0003, 0.0008 | 0.0009 | 0.0001 | 0.0003 | forbidden |
| 1.270 | 2 | V2 (Cu d 85% and Cl p 12%) | C1 (Cl p 56% and P s 34%) | 0.0141, 0.0016, 0.0282 | 0.0047 | 0.0005 | 0.0094 | weak |
| 1.292 | 1 | V2 (Cu d 85% and Cl p 12%) | C1 (Cl p 56% and P s 34%) | 0.0062, 0.0056, 0.0191 | 0.0021 | 0.0019 | 0.0065 | weak |
| 1.345 | 1 | V3 (Cu d 85% and Cl p 10%) | C1 (Cl p 56% and P s 34%) | 0.0245, 0.0060, 0.0000 | 0.0086 | 0.0021 | 0.0000 | weak |
| 1.348 | 2 | V3 (Cu d 89%) | C1 (Cl p 56% and P s 34%) | 0.0012, 0.0002, 0.0017 | 0.0004 | 0.0001 | 0.0006 | forbidden |
| 1.353 | 1 | V4 (Cu d 87%) | C1 (Cl p 56% and P s 34%) | 0.0260, 0.0004, 0.0086 | 0.0092 | 0.0001 | 0.0031 | weak |
| 1.355 | 2 | V4 (Cu d 89%) | C1 (Cl p 56% and P s 34%) | 0.0014, 0.0000, 0.0011 | 0.0005 | 0.0000 | 0.0004 | forbidden |
| 1.384 | 1 | V5 (Cu d 90%) | C1 (Cl p 56% and P s 34%) | 0.0021, 0.0080, 0.0008 | 0.0008 | 0.0029 | 0.0003 | weak |
| 1.389 | 2 | V5 (Cu d 84% and Cl p 11%) | C1 (Cl p 56% and P s 34%) | 0.0549, 0.0133, 0.0017 | 0.0200 | 0.0049 | 0.0006 | weak |
| 1.422 | 1 | V6 (Cu d 86%) | C1 (Cl p 56% and P s 34%) | 0.0322, 0.0014, 0.0101 | 0.0120 | 0.0005 | 0.0038 | weak |
| 1.429 | 2 | V6 (Cu d 91%) | C1 (Cl p 56% and P s 34%) | 0.0024, 0.0007, 0.0002 | 0.0009 | 0.0003 | 0.0001 | forbidden |

The lowest transition, at (0.5, 0.5, 0.5), goes from Cu d 84% and Cl p 12% to Cl p 57% and P s 34%. It is forbidden. None of the transitions listed is allowed.

#### The spectrum

These are rows of VASP's imaginary part, every 0.1 eV and then every 0.5, on the 2×2×2 mesh, from just under the gap, before any shift.

```
  frequency dependent IMAGINARY DIELECTRIC FUNCTION (independent particle, no local field effects) density-density
     E(ev)      X         Y         Z
    1.000000    0.000067    0.000058    0.000157
    1.100000    0.002725    0.002702    0.007140
    1.200000    0.027063    0.030855    0.074678
    1.300000    0.111795    0.098974    0.178349
    1.400000    0.200362    0.128672    0.107279
    1.500000    0.119079    0.091380    0.051814
    1.600000    0.117984    0.076324    0.031543
    1.700000    0.212042    0.104588    0.021149
    1.800000    0.358893    0.176280    0.023778
    1.900000    0.225437    0.122440    0.053377
    2.000000    0.077351    0.074466    0.135336
    2.100000    0.076922    0.147111    0.270884
    2.200000    0.106422    0.358867    0.383003
    2.300000    0.099757    0.347893    0.392567
    2.400000    0.128898    0.291550    0.590391
    2.500000    0.208459    0.424612    0.602250
    2.600000    0.244975    0.428278    0.436961
    2.700000    0.209853    0.435744    0.493286
    2.800000    0.280918    0.651977    0.626003
    2.900000    0.442089    0.840362    0.682568
    3.000000    0.444218    0.846325    0.657558
    3.100000    0.443707    0.883612    0.678950
    3.200000    0.571593    0.867475    0.530421
    3.300000    0.656864    0.780262    0.427240
    3.400000    0.699072    0.689711    0.474554
    3.500000    0.649450    0.555139    0.485333
    3.600000    0.436655    0.407450    0.555451
    3.700000    0.317246    0.345427    0.558818
    3.800000    0.327878    0.440541    0.457458
    3.900000    0.364240    0.584788    0.477470
    4.000000    0.385074    0.683984    0.578073
    4.100000    0.452983    0.831146    0.573253
    4.200000    0.591286    0.891995    0.515416
    4.300000    0.738754    0.966331    0.551338
    4.400000    0.790900    1.063984    0.688234
    4.500000    0.868242    1.237186    0.816728
    4.600000    0.986436    1.505041    0.784438
    4.700000    0.901549    1.539684    0.797100
    4.800000    0.918954    1.414358    0.871006
    4.900000    0.918500    1.173397    0.841738
    5.000000    0.950250    1.170632    0.922953
    5.100000    1.019218    1.201153    1.023616
    5.200000    1.150761    1.294763    1.115746
    5.300000    1.170109    1.416996    1.243726
    5.400000    1.142608    1.319448    1.361340
    5.500000    1.285996    1.352779    1.407718
    5.600000    1.534286    1.452251    1.468936
    5.700000    1.658555    1.586340    1.558188
    5.800000    1.686709    1.652655    1.687629
    5.900000    1.765136    1.711100    1.823188
    6.000000    1.843783    1.787418    1.925640
    6.100000    2.002001    2.031382    2.130311
    6.200000    2.028867    2.106488    2.286142
    6.300000    1.840813    2.047542    2.287529
    6.400000    1.917708    1.969798    2.278083
    6.500000    2.048866    1.874585    2.270453
    6.600000    2.013160    1.780523    2.248838
    6.700000    1.878343    1.803239    2.272634
    6.800000    1.911042    1.802007    2.392392
    6.900000    1.969111    1.815468    2.398453
    7.000000    2.014895    1.981627    2.360989
    7.100000    2.164286    2.132854    2.495795
    7.200000    2.302690    2.178201    2.552957
    7.300000    2.339934    2.186887    2.362123
    7.400000    2.211339    2.143400    2.067443
    7.500000    2.140226    2.160621    1.965515
    7.600000    2.131007    2.259919    2.078898
    7.700000    2.221953    2.286769    2.279473
    7.800000    2.315156    2.245868    2.310670
    7.900000    2.383014    2.278973    2.355382
    8.000000    2.499889    2.410223    2.635353
    8.100000    2.639486    2.674642    2.949766
    8.200000    2.788919    2.880405    3.190035
    8.300000    3.084651    3.014922    3.368636
    8.400000    3.329018    3.112173    3.445071
    8.500000    3.511553    3.306412    3.472543
    8.600000    3.545219    3.562220    3.674746
    8.700000    3.374317    3.864153    3.618195
    8.800000    3.351885    3.629956    3.349012
    8.900000    3.337404    3.377165    3.323101
    9.000000    3.410947    3.457690    3.597135
    9.100000    3.501415    3.468626    3.822141
    9.200000    3.628122    3.488489    4.014384
    9.300000    3.511324    3.508955    3.965723
    9.400000    3.580896    3.655073    3.972185
    9.500000    3.919411    4.117775    4.142684
    9.600000    4.430616    4.714739    4.592829
    9.700000    4.312182    4.375920    4.716691
    9.800000    3.782695    3.946412    4.201292
    9.900000    4.058531    4.115062    4.139295
   10.000000    5.058345    4.725635    4.972526
   10.100000    5.110907    5.493225    5.787747
   10.200000    4.127122    4.440487    4.814780
   10.300000    3.853122    3.911039    4.112223
   10.400000    3.885441    3.761941    3.940135
   10.500000    3.960353    3.814659    3.970242
   10.600000    4.133670    4.007237    4.038669
   10.700000    4.134795    4.028115    4.167099
   10.800000    4.118425    3.852814    4.229785
   10.900000    4.153634    3.876079    4.140901
   11.000000    4.125709    3.957514    4.294871
   11.100000    4.287671    3.974415    4.509918
   11.200000    4.370855    3.931624    4.584321
   11.500000    5.590941    5.119369    5.491672
   12.000000    3.646754    3.855555    3.920927
   12.500000    3.317863    3.529983    3.367452
   13.000000    2.853746    3.036994    2.811368
   13.500000    2.444604    2.688480    2.343451
   14.000000    2.210271    2.281769    2.087784
   14.500000    2.037712    1.944968    1.891690
   15.000000    1.834541    1.846171    1.778485
   15.500000    1.708298    1.643593    1.591576
   16.000000    1.438306    1.377216    1.335698
   16.500000    1.210549    1.191679    1.216399
   17.000000    1.093880    1.074605    1.086401
   17.500000    1.000992    0.952758    0.999276
   18.000000    0.959253    0.925493    0.901813
   18.500000    0.845476    0.832381    0.842459
   19.000000    0.807287    0.812354    0.741680
   19.500000    0.728054    0.726367    0.669840
   20.000000    0.697935    0.664998    0.648540
   20.500000    0.618629    0.593056    0.577296
   21.000000    0.539552    0.544690    0.504426
   21.500000    0.493087    0.472451    0.462284
   22.000000    0.440743    0.435165    0.420007
   22.500000    0.377336    0.392441    0.373151
   23.000000    0.341989    0.340858    0.328662
```

Every transition under 30 eV was moved up by the 1.363 eV that brings the gap to HSE06's, with its dipole kept, and ε₁ was found again. That takes the mean static permittivity from 3.57 to 3.19, with principal values from 3.12 to 3.23.

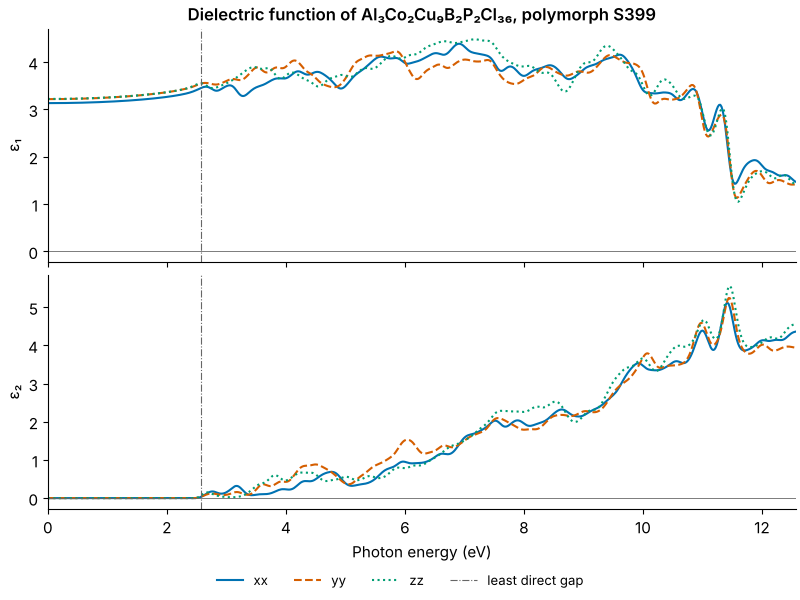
The real (top) and imaginary (bottom) diagonal parts of the dielectric tensor from independent transitions in r²SCAN+rVV10+U, moved up by 1.36 eV to HSE06's gap, smoothed by 0.05 eV.

The table gives the tensor that results, in the axes above, each value as a mean over 0.02 eV. The complex index is n + ik = √ε, the absorption coefficient is α = 4πk/λ, and the reflectance face on is |(√ε − 1)/(√ε + 1)|². In the table n, k and α are those of the mean of the tensor's diagonal, and R is the mean over its three principal polarisations.

| Energy (eV) | ε₁ xx | ε₁ yy | ε₁ zz | ε₁ xy | ε₁ xz | ε₁ yz | ε₂ xx | ε₂ yy | ε₂ zz | ε₂ xy | ε₂ xz | ε₂ yz | n | k | α (1/µm) | R (%) |
| --- | --- | --- | --- | --- | --- | --- | --- | --- | --- | --- | --- | --- | --- | --- | --- | --- |
| 0.0 | 3.13 | 3.22 | 3.22 | 0.03 | -0.02 | 0.01 | 0.00 | 0.00 | 0.00 | 0.00 | 0.00 | 0.00 | 1.786 | 0.000 | 0.00 | 8.0 |
| 0.5 | 3.14 | 3.22 | 3.23 | 0.03 | -0.02 | 0.01 | 0.00 | 0.00 | 0.00 | 0.00 | 0.00 | 0.00 | 1.788 | 0.000 | 0.00 | 8.0 |
| 1.0 | 3.16 | 3.25 | 3.25 | 0.03 | -0.02 | 0.01 | 0.00 | 0.00 | 0.00 | 0.00 | 0.00 | 0.00 | 1.795 | 0.000 | 0.00 | 8.1 |
| 1.5 | 3.20 | 3.29 | 3.29 | 0.04 | -0.02 | 0.01 | 0.00 | 0.00 | 0.00 | 0.00 | 0.00 | 0.00 | 1.806 | 0.000 | 0.00 | 8.3 |
| 1.6 | 3.21 | 3.30 | 3.30 | 0.04 | -0.02 | 0.01 | 0.00 | 0.00 | 0.00 | 0.00 | 0.00 | 0.00 | 1.809 | 0.000 | 0.00 | 8.3 |
| 1.7 | 3.22 | 3.32 | 3.32 | 0.04 | -0.02 | 0.01 | 0.00 | 0.00 | 0.00 | 0.00 | 0.00 | 0.00 | 1.812 | 0.000 | 0.00 | 8.3 |
| 1.8 | 3.23 | 3.33 | 3.33 | 0.04 | -0.02 | 0.01 | 0.00 | 0.00 | 0.00 | 0.00 | 0.00 | 0.00 | 1.816 | 0.000 | 0.00 | 8.4 |
| 1.9 | 3.25 | 3.35 | 3.35 | 0.05 | -0.02 | 0.01 | 0.00 | 0.00 | 0.00 | 0.00 | 0.00 | 0.00 | 1.820 | 0.000 | 0.00 | 8.5 |
| 2.0 | 3.26 | 3.36 | 3.36 | 0.05 | -0.02 | 0.00 | 0.00 | 0.00 | 0.00 | 0.00 | 0.00 | 0.00 | 1.825 | 0.000 | 0.00 | 8.5 |
| 2.1 | 3.28 | 3.38 | 3.38 | 0.05 | -0.02 | 0.00 | 0.00 | 0.00 | 0.00 | 0.00 | 0.00 | 0.00 | 1.830 | 0.000 | 0.00 | 8.6 |
| 2.2 | 3.30 | 3.40 | 3.40 | 0.05 | -0.03 | 0.00 | 0.00 | 0.00 | 0.00 | 0.00 | 0.00 | 0.00 | 1.836 | 0.000 | 0.00 | 8.7 |
| 2.3 | 3.33 | 3.43 | 3.43 | 0.06 | -0.03 | 0.00 | 0.00 | 0.00 | 0.00 | 0.00 | 0.00 | 0.00 | 1.843 | 0.000 | 0.00 | 8.8 |
| 2.4 | 3.36 | 3.46 | 3.47 | 0.07 | -0.03 | -0.01 | 0.00 | 0.00 | 0.00 | 0.00 | 0.00 | 0.00 | 1.852 | 0.000 | 0.00 | 8.9 |
| 2.5 | 3.41 | 3.51 | 3.53 | 0.08 | -0.04 | -0.02 | 0.00 | 0.00 | 0.00 | 0.00 | 0.00 | 0.00 | 1.866 | 0.000 | 0.00 | 9.1 |
| 2.6 | 3.47 | 3.56 | 3.56 | 0.10 | -0.04 | -0.02 | 0.05 | 0.05 | 0.12 | 0.01 | -0.04 | -0.04 | 1.880 | 0.020 | 0.52 | 9.3 |
| 2.7 | 3.49 | 3.56 | 3.46 | 0.12 | 0.01 | 0.03 | 0.16 | 0.12 | 0.17 | 0.06 | -0.05 | -0.06 | 1.872 | 0.039 | 1.07 | 9.2 |
| 2.8 | 3.38 | 3.52 | 3.44 | 0.06 | 0.02 | 0.04 | 0.18 | 0.12 | 0.08 | 0.09 | -0.01 | -0.02 | 1.857 | 0.034 | 0.98 | 9.0 |
| 2.9 | 3.41 | 3.54 | 3.49 | 0.05 | 0.00 | 0.03 | 0.10 | 0.08 | 0.04 | 0.04 | 0.00 | -0.01 | 1.866 | 0.020 | 0.59 | 9.1 |
| 3.0 | 3.50 | 3.60 | 3.55 | 0.10 | 0.00 | 0.03 | 0.14 | 0.08 | 0.03 | 0.05 | 0.01 | 0.00 | 1.884 | 0.022 | 0.67 | 9.4 |
| 3.1 | 3.52 | 3.65 | 3.62 | 0.12 | 0.00 | 0.02 | 0.27 | 0.13 | 0.02 | 0.13 | 0.02 | 0.01 | 1.897 | 0.037 | 1.17 | 9.6 |
| 3.2 | 3.33 | 3.61 | 3.70 | -0.01 | -0.02 | 0.00 | 0.35 | 0.17 | 0.03 | 0.19 | 0.03 | 0.01 | 1.884 | 0.049 | 1.58 | 9.5 |
| 3.3 | 3.26 | 3.64 | 3.80 | -0.08 | -0.04 | -0.01 | 0.15 | 0.09 | 0.08 | 0.06 | 0.01 | -0.02 | 1.889 | 0.028 | 0.95 | 9.5 |
| 3.4 | 3.38 | 3.77 | 3.88 | -0.01 | -0.03 | 0.00 | 0.07 | 0.08 | 0.18 | 0.01 | -0.02 | -0.01 | 1.919 | 0.028 | 0.98 | 9.9 |
| 3.5 | 3.47 | 3.91 | 3.90 | 0.03 | -0.02 | -0.06 | 0.09 | 0.21 | 0.33 | 0.03 | -0.03 | -0.05 | 1.940 | 0.054 | 1.92 | 10.3 |
| 3.6 | 3.51 | 3.83 | 3.84 | 0.04 | 0.03 | 0.05 | 0.11 | 0.40 | 0.39 | 0.03 | -0.06 | -0.17 | 1.931 | 0.077 | 2.79 | 10.2 |
| 3.7 | 3.57 | 3.76 | 3.90 | 0.08 | 0.09 | 0.19 | 0.10 | 0.31 | 0.45 | 0.06 | 0.00 | -0.06 | 1.936 | 0.075 | 2.80 | 10.2 |
| 3.8 | 3.65 | 3.89 | 3.78 | 0.07 | 0.09 | 0.18 | 0.15 | 0.33 | 0.64 | 0.14 | 0.08 | 0.09 | 1.944 | 0.096 | 3.70 | 10.4 |
| 3.9 | 3.66 | 3.87 | 3.61 | -0.05 | 0.00 | 0.04 | 0.23 | 0.46 | 0.53 | 0.19 | 0.14 | 0.18 | 1.930 | 0.105 | 4.16 | 10.2 |
| 4.0 | 3.64 | 3.88 | 3.72 | -0.14 | -0.08 | -0.07 | 0.23 | 0.40 | 0.44 | 0.09 | 0.09 | 0.09 | 1.938 | 0.092 | 3.74 | 10.3 |
| 4.1 | 3.73 | 4.04 | 3.79 | -0.10 | -0.04 | -0.06 | 0.22 | 0.50 | 0.54 | 0.01 | 0.03 | 0.02 | 1.966 | 0.107 | 4.45 | 10.7 |
| 4.2 | 3.83 | 4.03 | 3.74 | -0.09 | 0.00 | -0.07 | 0.35 | 0.74 | 0.66 | -0.02 | 0.10 | -0.01 | 1.971 | 0.147 | 6.27 | 10.9 |
| 4.3 | 3.75 | 3.86 | 3.64 | -0.01 | -0.11 | -0.01 | 0.46 | 0.86 | 0.67 | -0.07 | 0.14 | -0.06 | 1.944 | 0.171 | 7.46 | 10.6 |
| 4.4 | 3.73 | 3.77 | 3.61 | 0.02 | -0.15 | 0.00 | 0.43 | 0.84 | 0.66 | -0.01 | 0.02 | 0.03 | 1.931 | 0.167 | 7.45 | 10.4 |
| 4.5 | 3.80 | 3.67 | 3.49 | 0.00 | -0.06 | -0.12 | 0.48 | 0.90 | 0.65 | 0.01 | -0.02 | -0.03 | 1.919 | 0.177 | 8.05 | 10.3 |
| 4.6 | 3.77 | 3.54 | 3.49 | -0.05 | -0.02 | -0.03 | 0.61 | 0.83 | 0.47 | -0.01 | 0.05 | -0.16 | 1.905 | 0.167 | 7.80 | 10.0 |
| 4.7 | 3.69 | 3.49 | 3.63 | -0.02 | -0.05 | 0.07 | 0.67 | 0.75 | 0.44 | -0.08 | 0.12 | -0.14 | 1.905 | 0.163 | 7.77 | 10.0 |
| 4.8 | 3.57 | 3.46 | 3.68 | 0.07 | -0.17 | 0.14 | 0.70 | 0.64 | 0.49 | -0.10 | 0.16 | -0.09 | 1.896 | 0.161 | 7.84 | 9.9 |
| 4.9 | 3.42 | 3.49 | 3.73 | 0.13 | -0.25 | 0.16 | 0.58 | 0.50 | 0.50 | -0.02 | 0.03 | 0.00 | 1.888 | 0.139 | 6.90 | 9.7 |
| 5.0 | 3.48 | 3.64 | 3.72 | 0.09 | -0.20 | 0.11 | 0.37 | 0.37 | 0.58 | 0.04 | -0.06 | 0.05 | 1.905 | 0.116 | 5.89 | 9.8 |
| 5.1 | 3.64 | 3.86 | 3.67 | 0.06 | -0.14 | 0.10 | 0.31 | 0.36 | 0.51 | 0.02 | -0.04 | 0.06 | 1.933 | 0.101 | 5.23 | 10.2 |
| 5.2 | 3.77 | 4.03 | 3.77 | 0.09 | -0.16 | 0.07 | 0.35 | 0.51 | 0.46 | -0.01 | -0.02 | 0.12 | 1.967 | 0.111 | 5.87 | 10.7 |
| 5.3 | 3.84 | 4.08 | 3.88 | 0.13 | -0.19 | -0.01 | 0.37 | 0.61 | 0.51 | 0.05 | -0.03 | 0.12 | 1.987 | 0.125 | 6.70 | 11.1 |
| 5.4 | 3.96 | 4.15 | 3.87 | 0.10 | -0.22 | -0.07 | 0.40 | 0.74 | 0.60 | 0.08 | -0.07 | 0.10 | 2.003 | 0.145 | 7.96 | 11.4 |
| 5.5 | 4.07 | 4.13 | 3.86 | 0.11 | -0.25 | -0.13 | 0.49 | 0.86 | 0.54 | 0.08 | -0.10 | 0.03 | 2.011 | 0.157 | 8.72 | 11.5 |
| 5.6 | 4.13 | 4.14 | 3.98 | 0.13 | -0.27 | -0.10 | 0.66 | 0.92 | 0.52 | 0.14 | -0.22 | -0.07 | 2.028 | 0.172 | 9.75 | 11.8 |
| 5.7 | 4.08 | 4.17 | 4.11 | 0.08 | -0.15 | -0.01 | 0.77 | 1.01 | 0.59 | 0.19 | -0.30 | -0.09 | 2.039 | 0.194 | 11.19 | 12.1 |
| 5.8 | 4.07 | 4.21 | 4.14 | 0.04 | -0.06 | -0.01 | 0.80 | 1.10 | 0.76 | 0.20 | -0.29 | -0.05 | 2.047 | 0.217 | 12.75 | 12.3 |
| 5.9 | 4.09 | 4.24 | 4.07 | -0.03 | -0.01 | -0.02 | 0.93 | 1.34 | 0.81 | 0.25 | -0.27 | -0.08 | 2.048 | 0.251 | 14.98 | 12.5 |
| 6.0 | 3.96 | 4.01 | 4.09 | -0.13 | 0.04 | 0.00 | 0.96 | 1.54 | 0.77 | 0.17 | -0.22 | -0.11 | 2.022 | 0.270 | 16.43 | 12.3 |
| 6.1 | 3.98 | 3.75 | 4.16 | -0.11 | 0.03 | 0.04 | 0.90 | 1.52 | 0.83 | 0.12 | -0.22 | -0.15 | 2.010 | 0.270 | 16.70 | 12.1 |
| 6.2 | 4.01 | 3.60 | 4.15 | -0.15 | 0.10 | 0.13 | 0.92 | 1.31 | 0.86 | 0.08 | -0.21 | -0.13 | 1.997 | 0.258 | 16.23 | 11.8 |
| 6.3 | 4.06 | 3.74 | 4.26 | -0.11 | 0.08 | 0.14 | 0.92 | 1.14 | 0.85 | 0.02 | -0.13 | -0.05 | 2.019 | 0.241 | 15.37 | 12.0 |
| 6.4 | 4.13 | 3.86 | 4.34 | -0.09 | 0.06 | 0.13 | 0.97 | 1.20 | 0.97 | 0.01 | -0.16 | -0.05 | 2.044 | 0.256 | 16.60 | 12.4 |
| 6.5 | 4.20 | 3.92 | 4.38 | -0.09 | 0.11 | 0.15 | 1.07 | 1.22 | 1.05 | -0.03 | -0.18 | -0.03 | 2.059 | 0.271 | 17.82 | 12.7 |
| 6.6 | 4.16 | 3.96 | 4.43 | -0.04 | 0.17 | 0.15 | 1.18 | 1.36 | 1.16 | -0.09 | -0.13 | 0.00 | 2.068 | 0.298 | 19.92 | 13.0 |
| 6.7 | 4.15 | 3.85 | 4.45 | 0.07 | 0.16 | 0.16 | 1.14 | 1.38 | 1.29 | -0.11 | -0.08 | 0.03 | 2.060 | 0.309 | 20.97 | 12.9 |
| 6.8 | 4.30 | 3.92 | 4.40 | 0.17 | 0.18 | 0.14 | 1.17 | 1.31 | 1.39 | -0.03 | -0.05 | 0.04 | 2.075 | 0.311 | 21.42 | 13.1 |
| 6.9 | 4.41 | 4.02 | 4.41 | 0.19 | 0.18 | 0.15 | 1.38 | 1.39 | 1.42 | 0.10 | 0.03 | 0.09 | 2.095 | 0.334 | 23.33 | 13.5 |
| 7.0 | 4.33 | 4.06 | 4.44 | 0.11 | 0.08 | 0.08 | 1.61 | 1.50 | 1.51 | 0.19 | 0.09 | 0.13 | 2.101 | 0.366 | 26.00 | 13.8 |
| 7.1 | 4.21 | 4.03 | 4.47 | 0.06 | 0.03 | 0.05 | 1.67 | 1.62 | 1.60 | 0.19 | 0.02 | 0.05 | 2.094 | 0.388 | 27.95 | 13.9 |
| 7.2 | 4.19 | 4.01 | 4.49 | 0.04 | 0.08 | 0.10 | 1.71 | 1.67 | 1.74 | 0.21 | 0.01 | 0.06 | 2.096 | 0.407 | 29.72 | 14.0 |
| 7.3 | 4.16 | 4.01 | 4.45 | 0.02 | 0.05 | 0.07 | 1.79 | 1.73 | 1.86 | 0.23 | 0.06 | 0.09 | 2.095 | 0.429 | 31.71 | 14.2 |
| 7.4 | 4.14 | 4.07 | 4.46 | 0.02 | 0.00 | 0.04 | 1.89 | 1.85 | 1.99 | 0.29 | 0.03 | 0.05 | 2.104 | 0.454 | 34.02 | 14.5 |
| 7.5 | 4.00 | 3.93 | 4.38 | -0.10 | 0.02 | 0.11 | 2.06 | 2.09 | 2.21 | 0.40 | 0.02 | 0.00 | 2.089 | 0.509 | 38.66 | 14.8 |
| 7.6 | 3.77 | 3.71 | 4.16 | -0.29 | 0.02 | 0.17 | 1.95 | 2.10 | 2.30 | 0.34 | 0.06 | 0.06 | 2.037 | 0.519 | 39.99 | 14.3 |
| 7.7 | 3.88 | 3.59 | 4.04 | -0.38 | -0.07 | 0.17 | 1.84 | 2.02 | 2.28 | 0.19 | 0.09 | 0.16 | 2.022 | 0.506 | 39.47 | 13.9 |
| 7.8 | 3.92 | 3.54 | 3.98 | -0.36 | -0.15 | 0.06 | 1.98 | 1.93 | 2.27 | 0.05 | -0.01 | 0.22 | 2.018 | 0.511 | 40.36 | 13.8 |
| 7.9 | 3.79 | 3.54 | 3.92 | -0.28 | -0.09 | -0.02 | 2.06 | 1.84 | 2.27 | -0.03 | -0.12 | 0.16 | 2.002 | 0.514 | 41.12 | 13.7 |
| 8.0 | 3.68 | 3.63 | 3.90 | -0.21 | 0.01 | -0.01 | 1.95 | 1.78 | 2.25 | -0.02 | -0.12 | 0.10 | 1.996 | 0.499 | 40.46 | 13.5 |
| 8.1 | 3.78 | 3.68 | 3.93 | -0.20 | 0.02 | 0.04 | 1.87 | 1.82 | 2.31 | 0.01 | -0.07 | 0.07 | 2.011 | 0.497 | 40.78 | 13.6 |
| 8.2 | 3.85 | 3.74 | 3.84 | -0.25 | 0.03 | 0.08 | 1.94 | 1.79 | 2.42 | 0.02 | -0.08 | 0.12 | 2.017 | 0.508 | 42.19 | 13.8 |
| 8.3 | 3.87 | 3.88 | 3.75 | -0.28 | 0.06 | 0.04 | 1.98 | 1.87 | 2.37 | -0.02 | -0.04 | 0.19 | 2.024 | 0.512 | 43.08 | 14.0 |
| 8.4 | 3.94 | 3.91 | 3.80 | -0.30 | 0.04 | -0.02 | 2.06 | 2.04 | 2.41 | -0.09 | 0.02 | 0.19 | 2.041 | 0.532 | 45.27 | 14.4 |
| 8.5 | 3.92 | 3.82 | 3.69 | -0.25 | -0.02 | -0.09 | 2.22 | 2.16 | 2.54 | -0.17 | 0.04 | 0.18 | 2.032 | 0.567 | 48.89 | 14.6 |
| 8.6 | 3.81 | 3.75 | 3.45 | -0.18 | -0.08 | -0.13 | 2.33 | 2.18 | 2.50 | -0.18 | 0.01 | 0.08 | 2.003 | 0.584 | 50.86 | 14.4 |
| 8.7 | 3.65 | 3.70 | 3.34 | -0.17 | -0.12 | -0.04 | 2.31 | 2.18 | 2.24 | -0.19 | -0.08 | 0.02 | 1.972 | 0.569 | 50.13 | 13.8 |
| 8.8 | 3.64 | 3.74 | 3.52 | -0.11 | -0.05 | 0.01 | 2.17 | 2.14 | 2.00 | -0.22 | -0.14 | 0.07 | 1.979 | 0.531 | 47.40 | 13.5 |
| 8.9 | 3.73 | 3.81 | 3.80 | -0.08 | -0.02 | -0.05 | 2.13 | 2.20 | 1.99 | -0.18 | -0.13 | 0.09 | 2.013 | 0.524 | 47.22 | 13.9 |
| 9.0 | 3.85 | 3.79 | 3.99 | -0.09 | 0.02 | -0.02 | 2.15 | 2.29 | 2.16 | -0.17 | -0.17 | 0.04 | 2.041 | 0.539 | 49.14 | 14.4 |
| 9.1 | 3.92 | 3.76 | 3.99 | -0.09 | 0.11 | 0.02 | 2.26 | 2.27 | 2.31 | -0.22 | -0.15 | 0.10 | 2.049 | 0.557 | 51.34 | 14.7 |
| 9.2 | 3.95 | 3.86 | 4.05 | -0.01 | 0.16 | -0.05 | 2.33 | 2.24 | 2.30 | -0.24 | -0.05 | 0.13 | 2.064 | 0.555 | 51.75 | 14.9 |
| 9.3 | 4.02 | 4.01 | 4.28 | 0.01 | 0.09 | -0.07 | 2.42 | 2.31 | 2.44 | -0.22 | 0.07 | 0.07 | 2.104 | 0.568 | 53.55 | 15.5 |
| 9.4 | 4.07 | 4.15 | 4.36 | 0.08 | -0.06 | -0.04 | 2.56 | 2.51 | 2.76 | -0.24 | 0.07 | 0.06 | 2.137 | 0.611 | 58.19 | 16.3 |
| 9.5 | 4.10 | 4.14 | 4.28 | 0.15 | -0.13 | -0.02 | 2.69 | 2.77 | 3.06 | -0.17 | -0.06 | 0.07 | 2.147 | 0.662 | 63.72 | 17.0 |
| 9.6 | 4.17 | 4.05 | 4.13 | 0.17 | -0.07 | -0.02 | 2.89 | 2.93 | 3.25 | -0.11 | -0.15 | 0.10 | 2.148 | 0.703 | 68.41 | 17.4 |
| 9.7 | 4.11 | 3.98 | 3.96 | 0.18 | -0.03 | -0.04 | 3.19 | 3.05 | 3.41 | -0.03 | -0.17 | 0.13 | 2.141 | 0.752 | 73.89 | 17.9 |
| 9.8 | 3.92 | 3.98 | 3.80 | 0.13 | 0.03 | -0.10 | 3.39 | 3.17 | 3.43 | 0.04 | -0.22 | 0.18 | 2.125 | 0.784 | 77.83 | 18.1 |
| 9.9 | 3.67 | 3.94 | 3.77 | 0.07 | 0.11 | -0.24 | 3.56 | 3.39 | 3.55 | 0.07 | -0.19 | 0.11 | 2.116 | 0.827 | 82.99 | 18.6 |
| 10.0 | 3.37 | 3.81 | 3.51 | 0.01 | 0.12 | -0.23 | 3.47 | 3.70 | 3.71 | 0.06 | -0.15 | -0.10 | 2.079 | 0.872 | 88.38 | 18.8 |
| 10.1 | 3.35 | 3.31 | 3.25 | -0.02 | 0.15 | -0.01 | 3.35 | 3.84 | 3.52 | 0.04 | -0.14 | -0.14 | 2.021 | 0.883 | 90.42 | 18.4 |
| 10.2 | 3.33 | 3.07 | 3.37 | -0.04 | 0.14 | 0.06 | 3.35 | 3.50 | 3.29 | 0.03 | -0.11 | 0.01 | 1.994 | 0.848 | 87.63 | 17.7 |
| 10.3 | 3.36 | 3.22 | 3.62 | -0.06 | 0.17 | -0.04 | 3.36 | 3.39 | 3.40 | 0.01 | -0.15 | 0.08 | 2.025 | 0.835 | 87.21 | 17.8 |
| 10.4 | 3.36 | 3.22 | 3.63 | -0.06 | 0.25 | -0.07 | 3.44 | 3.48 | 3.70 | -0.03 | -0.08 | -0.01 | 2.038 | 0.868 | 91.49 | 18.4 |
| 10.5 | 3.33 | 3.20 | 3.51 | -0.04 | 0.20 | 0.00 | 3.56 | 3.47 | 3.90 | -0.03 | 0.00 | -0.01 | 2.037 | 0.895 | 95.21 | 18.7 |
| 10.6 | 3.17 | 3.23 | 3.28 | -0.02 | 0.15 | 0.03 | 3.59 | 3.49 | 4.02 | -0.01 | 0.00 | 0.01 | 2.017 | 0.917 | 98.56 | 18.9 |
| 10.7 | 3.24 | 3.35 | 3.21 | -0.11 | 0.15 | 0.04 | 3.51 | 3.54 | 3.94 | 0.06 | -0.04 | 0.07 | 2.021 | 0.906 | 98.24 | 18.7 |
| 10.8 | 3.43 | 3.53 | 3.27 | -0.30 | 0.22 | 0.02 | 3.68 | 3.78 | 4.03 | -0.07 | -0.05 | 0.06 | 2.066 | 0.927 | 101.48 | 19.5 |
| 10.9 | 3.44 | 3.48 | 3.32 | -0.20 | 0.26 | 0.12 | 4.12 | 4.39 | 4.28 | -0.42 | 0.05 | 0.12 | 2.106 | 1.012 | 111.82 | 21.0 |
| 11.0 | 2.91 | 2.70 | 2.99 | 0.18 | 0.15 | 0.01 | 4.50 | 4.69 | 4.74 | -0.43 | 0.15 | 0.32 | 2.040 | 1.138 | 126.87 | 22.5 |
| 11.1 | 2.44 | 2.33 | 2.38 | 0.33 | 0.09 | -0.19 | 4.07 | 4.14 | 4.52 | -0.19 | -0.01 | 0.24 | 1.904 | 1.114 | 125.36 | 21.3 |
| 11.2 | 2.84 | 2.67 | 2.54 | 0.30 | 0.27 | -0.15 | 3.78 | 3.97 | 4.11 | 0.05 | 0.07 | 0.22 | 1.931 | 1.024 | 116.21 | 19.9 |
| 11.3 | 3.23 | 2.91 | 3.03 | 0.05 | 0.07 | -0.32 | 4.35 | 4.26 | 4.28 | 0.13 | 0.28 | 0.29 | 2.041 | 1.053 | 120.57 | 21.2 |
| 11.4 | 2.54 | 2.76 | 2.95 | 0.06 | -0.20 | -0.56 | 5.31 | 5.19 | 5.44 | -0.05 | -0.01 | 0.09 | 2.089 | 1.271 | 146.84 | 25.2 |
| 11.5 | 1.36 | 1.27 | 1.36 | 0.08 | 0.15 | -0.41 | 4.74 | 5.20 | 5.58 | 0.10 | -0.32 | -0.29 | 1.826 | 1.416 | 165.09 | 26.9 |
| 11.6 | 1.50 | 1.11 | 0.96 | -0.06 | 0.44 | -0.17 | 3.96 | 4.12 | 4.47 | 0.01 | -0.02 | -0.21 | 1.665 | 1.257 | 147.83 | 23.4 |
| 11.7 | 1.79 | 1.39 | 1.29 | 0.00 | 0.29 | -0.18 | 3.85 | 3.83 | 4.01 | -0.10 | 0.19 | -0.18 | 1.683 | 1.158 | 137.27 | 21.3 |
| 11.8 | 1.90 | 1.61 | 1.54 | 0.08 | 0.19 | -0.14 | 3.91 | 3.76 | 3.94 | -0.07 | 0.19 | -0.19 | 1.718 | 1.126 | 134.67 | 20.6 |
| 11.9 | 1.95 | 1.73 | 1.65 | 0.08 | 0.15 | -0.12 | 4.02 | 3.89 | 3.99 | -0.06 | 0.16 | -0.20 | 1.750 | 1.133 | 136.69 | 20.9 |
| 12.0 | 1.81 | 1.61 | 1.71 | 0.13 | 0.20 | -0.10 | 4.16 | 4.05 | 4.08 | -0.03 | 0.12 | -0.23 | 1.754 | 1.168 | 142.07 | 21.6 |
| 12.1 | 1.70 | 1.41 | 1.66 | 0.14 | 0.26 | -0.02 | 4.10 | 3.95 | 4.21 | 0.04 | 0.22 | -0.27 | 1.728 | 1.182 | 145.01 | 21.8 |
| 12.2 | 1.68 | 1.48 | 1.52 | 0.10 | 0.22 | 0.06 | 4.15 | 3.84 | 4.20 | 0.09 | 0.31 | -0.20 | 1.719 | 1.182 | 146.13 | 21.8 |
| 12.3 | 1.58 | 1.52 | 1.60 | 0.03 | 0.18 | 0.05 | 4.13 | 3.91 | 4.16 | 0.15 | 0.38 | -0.15 | 1.721 | 1.182 | 147.33 | 21.7 |
| 12.4 | 1.63 | 1.46 | 1.63 | -0.11 | 0.08 | 0.05 | 4.17 | 3.98 | 4.40 | 0.12 | 0.48 | -0.15 | 1.738 | 1.204 | 151.26 | 22.2 |
| 12.5 | 1.54 | 1.40 | 1.46 | -0.13 | -0.08 | 0.07 | 4.34 | 3.96 | 4.53 | -0.02 | 0.49 | -0.14 | 1.730 | 1.236 | 156.66 | 22.9 |
| 13.0 | -0.41 | 0.05 | -0.46 | 0.27 | -0.41 | 0.13 | 4.50 | 4.01 | 4.54 | 0.14 | -0.03 | 0.04 | 1.430 | 1.521 | 200.47 | 30.5 |
| 13.5 | -0.12 | 0.05 | -0.51 | 0.06 | -0.06 | -0.01 | 3.63 | 3.69 | 3.63 | 0.12 | -0.03 | 0.07 | 1.316 | 1.388 | 189.87 | 27.9 |
| 14.0 | -0.48 | -0.41 | -0.64 | 0.01 | -0.07 | 0.03 | 3.15 | 3.31 | 3.16 | 0.04 | -0.03 | 0.00 | 1.170 | 1.371 | 194.53 | 29.0 |
| 14.5 | -0.48 | -0.51 | -0.71 | 0.00 | -0.04 | 0.00 | 2.75 | 2.91 | 2.74 | 0.06 | -0.10 | 0.06 | 1.070 | 1.308 | 192.23 | 28.6 |
| 15.0 | -0.47 | -0.66 | -0.64 | -0.04 | 0.02 | -0.01 | 2.30 | 2.50 | 2.27 | 0.06 | -0.05 | 0.04 | 0.959 | 1.229 | 186.91 | 28.3 |
| 15.5 | -0.46 | -0.60 | -0.59 | -0.04 | -0.01 | -0.06 | 2.11 | 2.16 | 2.03 | -0.02 | -0.04 | 0.02 | 0.899 | 1.166 | 183.12 | 27.6 |
| 16.0 | -0.48 | -0.49 | -0.50 | 0.00 | 0.00 | -0.01 | 1.98 | 1.95 | 1.82 | 0.02 | -0.06 | -0.01 | 0.863 | 1.111 | 180.17 | 26.7 |
| 16.5 | -0.41 | -0.53 | -0.47 | -0.01 | 0.06 | -0.06 | 1.80 | 1.79 | 1.76 | 0.01 | -0.02 | -0.02 | 0.829 | 1.076 | 179.99 | 26.4 |
| 17.0 | -0.53 | -0.59 | -0.54 | 0.00 | 0.08 | -0.05 | 1.62 | 1.55 | 1.53 | -0.02 | -0.01 | -0.05 | 0.744 | 1.052 | 181.29 | 28.3 |
| 17.5 | -0.53 | -0.51 | -0.46 | -0.04 | 0.05 | -0.01 | 1.36 | 1.33 | 1.33 | 0.00 | 0.04 | -0.04 | 0.682 | 0.983 | 174.27 | 28.2 |
| 18.0 | -0.38 | -0.41 | -0.45 | -0.01 | 0.00 | -0.02 | 1.18 | 1.17 | 1.16 | -0.02 | 0.03 | -0.04 | 0.643 | 0.908 | 165.74 | 27.1 |
| 18.5 | -0.31 | -0.33 | -0.35 | -0.03 | 0.02 | 0.01 | 1.07 | 1.05 | 1.05 | -0.03 | 0.03 | -0.06 | 0.623 | 0.847 | 158.84 | 25.7 |
| 19.0 | -0.25 | -0.24 | -0.30 | 0.00 | -0.01 | 0.01 | 0.99 | 0.97 | 0.96 | -0.01 | 0.03 | -0.04 | 0.612 | 0.798 | 153.70 | 24.4 |
| 19.5 | -0.24 | -0.19 | -0.24 | -0.02 | -0.01 | 0.02 | 0.94 | 0.90 | 0.88 | -0.02 | -0.01 | -0.01 | 0.596 | 0.760 | 150.27 | 23.7 |
| 20.0 | -0.17 | -0.15 | -0.22 | 0.01 | -0.01 | 0.01 | 0.80 | 0.84 | 0.83 | -0.02 | 0.00 | -0.01 | 0.577 | 0.716 | 145.09 | 23.1 |
| 20.5 | -0.13 | -0.14 | -0.16 | -0.01 | -0.01 | 0.01 | 0.79 | 0.80 | 0.73 | -0.02 | 0.00 | -0.02 | 0.566 | 0.681 | 141.58 | 22.4 |
| 21.0 | -0.09 | -0.12 | -0.11 | 0.01 | -0.01 | 0.00 | 0.73 | 0.72 | 0.66 | -0.03 | 0.00 | -0.02 | 0.550 | 0.640 | 136.31 | 21.8 |
| 21.5 | -0.10 | -0.09 | -0.10 | 0.02 | 0.00 | 0.01 | 0.66 | 0.65 | 0.63 | -0.02 | 0.00 | 0.00 | 0.527 | 0.614 | 133.81 | 22.2 |
| 22.0 | -0.06 | -0.06 | -0.08 | 0.02 | 0.00 | 0.02 | 0.60 | 0.59 | 0.56 | 0.00 | 0.01 | 0.00 | 0.511 | 0.571 | 127.26 | 21.7 |
| 22.5 | -0.04 | -0.03 | -0.03 | 0.02 | -0.01 | 0.00 | 0.53 | 0.53 | 0.49 | -0.01 | 0.01 | -0.01 | 0.493 | 0.525 | 119.79 | 21.3 |
| 23.0 | -0.02 | 0.00 | 0.00 | 0.01 | 0.00 | 0.01 | 0.48 | 0.47 | 0.45 | 0.00 | 0.00 | 0.00 | 0.480 | 0.485 | 113.03 | 20.9 |
| 23.5 | 0.01 | 0.03 | 0.03 | 0.01 | 0.00 | 0.01 | 0.42 | 0.43 | 0.42 | 0.01 | 0.00 | 0.01 | 0.475 | 0.446 | 106.19 | 20.0 |
| 24.0 | 0.06 | 0.05 | 0.06 | 0.00 | 0.00 | 0.00 | 0.38 | 0.37 | 0.36 | 0.00 | 0.00 | 0.01 | 0.465 | 0.400 | 97.35 | 19.4 |
| 24.5 | 0.09 | 0.09 | 0.09 | 0.01 | 0.01 | 0.00 | 0.34 | 0.33 | 0.32 | 0.01 | 0.00 | 0.01 | 0.464 | 0.357 | 88.68 | 18.2 |

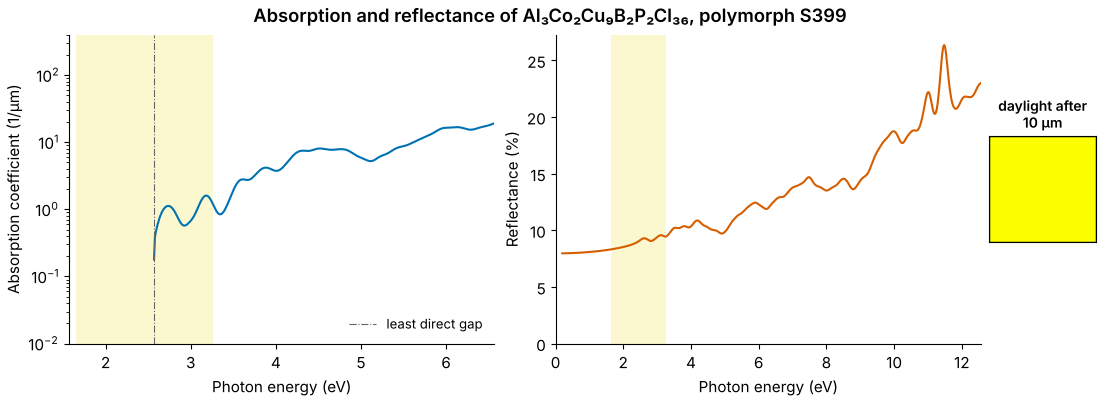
The absorption coefficient of the mean permittivity (left), and the reflectance face on as a mean over polarisations, smoothed by 0.05 eV (middle), moved up by 1.36 eV to HSE06's gap. Yellow marks the visible range. The square is the colour of daylight after 10 µm of the crystal, with no loss to reflection.

Daylight that has passed 10 µm of the crystal has the CIELAB coordinates L* 99, a* -27, b* 100, which is yellow. With no shift it has L* 1, a* 4, b* 1, which is black. Daylight and the eye are the CIE's standards, D65 and the observer of 1931.

These are the most prominent peaks of the mean ε₂ between bands below 13 eV, after smoothing by 0.1 eV. The shares are those of the transitions within 0.25 eV of each, by the shells on which they start and end.

| Energy (eV) | ε₂ | Largest shares |
| --- | --- | --- |
| 4.46 | 0.66 | Cu d → Co d 34%, Cu d → Cl p 21% and Cu d → P p 12% |
| 11.44 | 4.94 | Cl p → Cl p 20% |

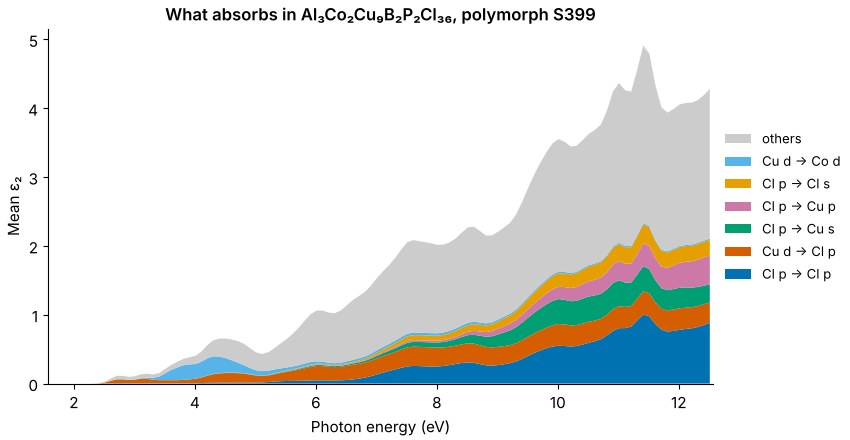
The mean ε₂, moved up by 1.36 eV to HSE06's gap, smoothed by 0.1 eV and split by the shells on which its transitions start and end. The shares are those at the coarser mesh's points, by the states' weights in the atoms' spheres.

#### Energy loss and films

A fast electron loses energy in proportion to −Im(1/ε), which peaks at a plasmon, where ε₁ passes through zero. A peak at which ε₁ stays far from zero comes from transitions between bands, and the main plasmon can lie above the range shown. Local fields, which are left out, move such peaks, and transitions above 30 eV count here only by their static part. The curve is highest near the end of its range, and isn't reliable there, since local fields can damp such a rise strongly and the calculated bands are running out.

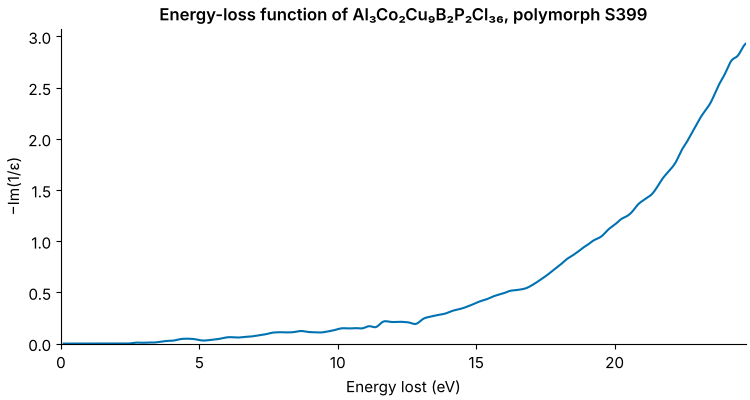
The loss function of the mean permittivity, as fast electrons would see it at small angles, moved up by 1.36 eV to HSE06's gap, smoothed by 0.1 eV.

A free-standing film of thickness d passes the share |(1 − r²) e^(iδ) / (1 − r² e^(2iδ))|² of the light, with r = (√ε − 1)/(√ε + 1) and δ = 2π √ε d/λ. The table gives it in %, for the mean permittivity.

| Wavelength (nm) | 50 nm | 200 nm | 1000 nm |
| --- | --- | --- | --- |
| 193 | 36.3 | 2.6 | 0.0 |
| 248 | 63.1 | 26.4 | 0.2 |
| 355 | 62.2 | 58.4 | 13.4 |
| 405 | 65.8 | 76.5 | 31.5 |
| 486 | 71.7 | 69.4 | 78.4 |
| 589 | 78.0 | 83.6 | 86.2 |
| 656 | 80.9 | 95.6 | 71.7 |
| 1064 | 91.0 | 78.2 | 75.0 |
| 1550 | 95.4 | 72.7 | 79.2 |
| 2500 | 98.2 | 81.2 | 73.5 |

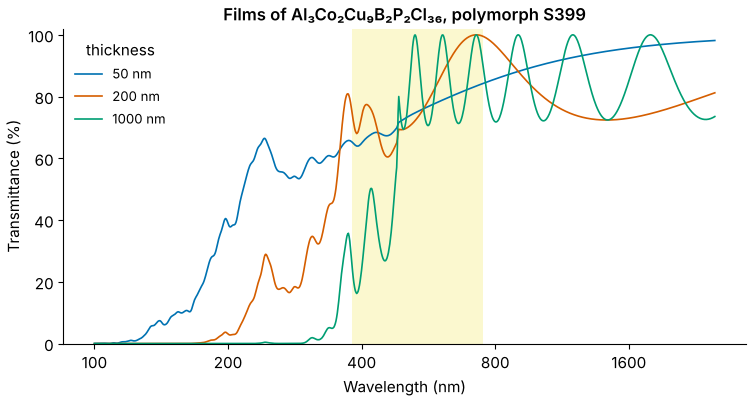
The transmittance of free-standing films of fine grains, with their interference fringes, moved up by 1.36 eV to HSE06's gap. Yellow marks the visible range.

#### Refractive index

Under the gap the principal indices are the roots of the tensor's eigenvalues, and the birefringence is the greatest less the least. The lattice's part, which lowers the index in the infrared, is left out.

| Wavelength (nm) | Least | Middle | Greatest | Mean | Birefringence |
| --- | --- | --- | --- | --- | --- |
| 589 | 1.805 | 1.840 | 1.846 | 1.830 | 0.041 |
| 656 | 1.796 | 1.830 | 1.834 | 1.820 | 0.038 |
| 1064 | 1.776 | 1.808 | 1.809 | 1.798 | 0.033 |
| 1550 | 1.771 | 1.801 | 1.803 | 1.791 | 0.032 |
| 2500 | 1.768 | 1.798 | 1.799 | 1.788 | 0.032 |
| 5000 | 1.766 | 1.796 | 1.798 | 1.787 | 0.031 |

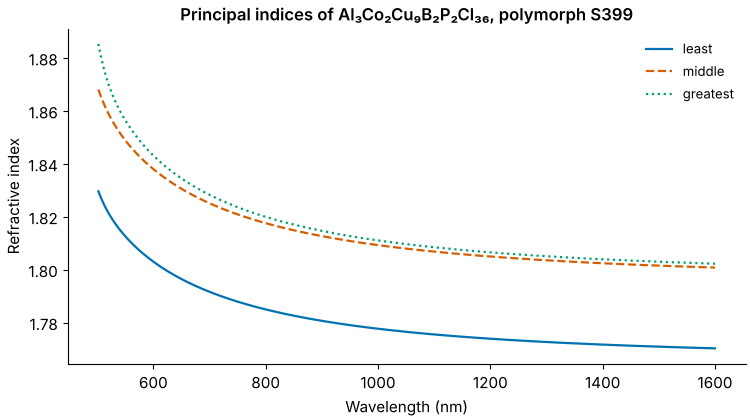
The three principal refractive indices where the crystal doesn't absorb by direct transitions, moved up by 1.36 eV to HSE06's gap. The lattice's part is left out.

Up to 1.93 eV the mean permittivity fits Sellmeier's form n² = 2.5138 + 0.6767 λ²/(λ² − 0.06538), with λ in µm, and misses by 9.3e-05 as a root mean square. From it come the group index, n − λ dn/dλ, and the dispersion of the group velocity, λ³/(2πc²) d²n/dλ². The lattice's part, which turns the dispersion negative in the infrared, is left out.

| Wavelength (nm) | Index | Group index | Dispersion (fs²/mm) |
| --- | --- | --- | --- |
| 656 | 1.820 | 1.898 | 335 |
| 1064 | 1.798 | 1.822 | 149 |
| 1550 | 1.791 | 1.802 | 93 |
| 2500 | 1.788 | 1.792 | 54 |

#### As a solar absorber

A film of thickness d with a mirror behind it absorbs the share 1 − exp(−2αd) of each energy in the standard spectrum AM1.5G (ASTM G173, 1000 W/m²), which gives its short-circuit current J. Its dark current is taken as the emission of a perfect absorber with its gap of 2.5532 eV, without spin–orbit coupling, at 300 K: J₀ = 2πq (kT)³ (x² + 2x + 2) exp(−x)/(h³c²) = 3.49e-37 mA/cm², with q the electron's charge and x the gap over kT. So a weak edge lowers the current, and isn't allowed to raise the open-circuit voltage, V = kT ln(J/J₀ + 1)/q. The efficiency is the greatest power on the diode's curve, J × V × the fill factor, over the sunlight's. All the sunlight above the gap would give 5.6 mA/cm² and 11.6%, which is Shockley and Queisser's limit. Defects, reflection and transport are left out.

| Thickness (nm) | J (mA/cm²) | Share of the light above the gap (%) | V (V) | Fill factor | Efficiency (%) |
| --- | --- | --- | --- | --- | --- |
| 50 | 0.53 | 10 | 2.154 | 0.936 | 1.1 |
| 100 | 1.00 | 18 | 2.170 | 0.936 | 2.0 |
| 200 | 1.76 | 32 | 2.185 | 0.936 | 3.6 |
| 500 | 3.25 | 58 | 2.201 | 0.937 | 6.7 |
| 1000 | 4.42 | 79 | 2.209 | 0.937 | 9.1 |
| 2000 | 5.15 | 92 | 2.213 | 0.937 | 10.7 |
| 5000 | 5.39 | 97 | 2.214 | 0.937 | 11.2 |

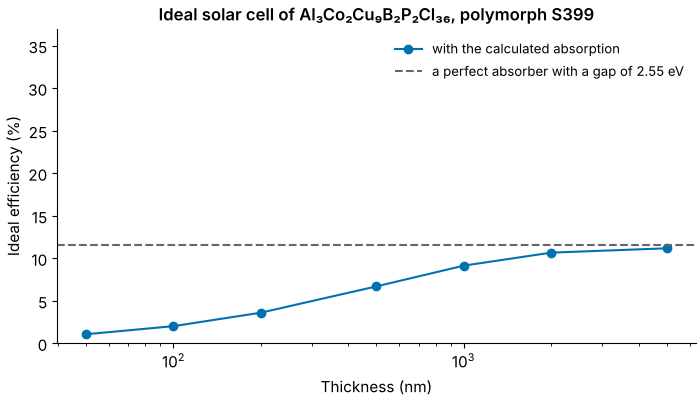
An ideal solar cell's efficiency against the film's thickness, with two passes of the light and a perfect absorber's dark current.

#### Error bars

Each value was found again from the coarser mesh's spectrum, and its error bar is the size of the change. That covers the sampling of the Brillouin zone alone. The last column has each value with r²SCAN+rVV10+U's own gap, and so shows how much it hangs on the functional. Neither covers excitons, local fields or the lattice's motion.

|  | Finer mesh | Coarser mesh | ± | With no shift |
| --- | --- | --- | --- | --- |
| Mean electronic permittivity after the shift | 3.190 | 3.208 | 0.018 | 3.572 |
| Least principal permittivity | 3.118 | 3.139 | 0.022 | 3.471 |
| Greatest principal permittivity | 3.229 | 3.252 | 0.023 | 3.631 |
| Mean index at 589 nm | 1.8301 | 1.8368 | 0.0067 | – |
| Birefringence at 589 nm without local fields | 0.0407 | 0.0369 | 0.0038 | – |
| Energy at which absorption first reaches 1 per µm (eV) | 2.680 | 2.649 | 0.031 | 2.119 |
| Absorption 0.5 eV above the least direct gap (1/µm) | 0.95 | 1.01 | 0.05 | 0.51 |
| Absorption 1 eV above the least direct gap (1/µm) | 2.66 | 2.84 | 0.18 | 1.60 |
| Ideal solar efficiency of a 500 nm film (%) | 6.70 | 7.22 | 0.52 | 17.23 |
| Ideal solar efficiency of a 2 µm film (%) | 10.67 | 10.84 | 0.17 | 28.59 |
| Solar limit of a perfect absorber with the same gap (%) | 11.56 | 11.56 | 0.00 | 33.39 |
| Reflectance at 589 nm (%) | 8.60 | 8.70 | 0.10 | 10.93 |

#### Limits

HSE06's gap rests on a 1×1×1 mesh alone and has no error bar, because on the other mesh the electrons didn't settle.

The shift rests on HSE06. Another hybrid can give another gap, which the error bars don't cover.

Local fields differ between the axes, so they can change the birefringence by far more than its error bar here. A self-consistent response to a field includes them, and this spectrum doesn't.

Gaussians at a few k-points give the absorption just above the edge as separate bumps, and what they spill under the least direct gap is cut from ε₂ but kept in ε₁. So the onset and any thin film's efficiency are rough.

Transitions within an open shell (d–d or f–f), which are weak but can set a crystal's colour, aren't described by independent electrons. Nor are the multiplets and the pull of a hole left in such a shell, so an edge that starts on one is rough.

HSE06's gap may not have fully settled, since a run with more cycles gives a slightly different one. The error bars don't cover that.



Further known sources of error: the limited number of empty bands; the choice of spin order or orbital filling; the electrons' incomplete convergence.

## Carrier masses of Al3Co2Cu9B2P2Cl36 (S399)

The bands are VASP's, in r²SCAN, with a Hubbard U where the polymorph has one.

The values are those of state S399, which stands for the polymorph.

### The bands

The cell, in Å, is the one relaxed in r²SCAN+rVV10, with 54 atoms. Tensors below are in its Cartesian frame, directions in square brackets are the nearest short multiples of its vectors, within 8°, and k-points are fractions of its reciprocal vectors.

```
   11.4669    -0.0071    -0.0720
    4.2927    10.7580    -0.0671
    4.8724     2.8863    10.3020
```

The density was found in r²SCAN+U without spin–orbit coupling, in VASP, with plane waves to 500 eV on a 3×3×3 mesh. rVV10, which serves the forces, is left out. U − J is 2.7 eV on Co d, as fixed by matching HSE06's moment in this compound. The moments were started opposed, as in the lowest of the calculated orders that fit this cell, and the cell ended with 0.0 μB. That state is kept at every temperature.

VASP printed these iterations, with the energy, its change and the residuals:

```
       N       E                     dE             d eps       ncg     rms          rms(c)
DAV:   1     0.371111295020E+04    0.37111E+04   -0.18155E+05 20955   0.157E+03
DAV:   2     0.953082143804E+02   -0.36158E+04   -0.33958E+04 22785   0.525E+02
DAV:   3    -0.525111754405E+03   -0.62042E+03   -0.60898E+03 27255   0.231E+02
DAV:   4    -0.566754355738E+03   -0.41643E+02   -0.40754E+02 24765   0.653E+01
DAV:   5    -0.570733085215E+03   -0.39787E+01   -0.39205E+01 25575   0.198E+01
DAV:   6    -0.571101211086E+03   -0.36813E+00   -0.35967E+00 20385   0.520E+00    0.467E+01
DAV:   7    -0.449351299500E+03    0.12175E+03   -0.20000E+02 26955   0.165E+02    0.537E+01
DAV:   8    -0.446790113364E+03    0.25612E+01   -0.76791E+01 26625   0.123E+02    0.294E+01
DAV:   9    -0.447168911994E+03   -0.37880E+00   -0.38663E+00 27315   0.182E+01    0.238E+01
DAV:  10    -0.448204639096E+03   -0.10357E+01   -0.16877E+01 27045   0.515E+01    0.101E+01
DAV:  11    -0.448139180121E+03    0.65459E-01   -0.37298E+00 24930   0.111E+01    0.632E+00
DAV:  12    -0.448258962469E+03   -0.11978E+00   -0.19253E+00 26550   0.146E+01    0.264E+00
DAV:  13    -0.448359374678E+03   -0.10041E+00   -0.34250E-01 26760   0.511E+00    0.160E+00
DAV:  14    -0.448342661441E+03    0.16713E-01   -0.63747E-02 27195   0.357E+00    0.915E-01
DAV:  15    -0.448332053390E+03    0.10608E-01   -0.40505E-02 26295   0.171E+00    0.546E-01
DAV:  16    -0.448334542773E+03   -0.24894E-02   -0.72375E-03 26700   0.150E+00    0.345E-01
DAV:  17    -0.448332843831E+03    0.16989E-02   -0.52151E-03 25380   0.775E-01    0.183E-01
DAV:  18    -0.448332231517E+03    0.61231E-03   -0.50878E-03 25770   0.590E-01    0.142E-01
DAV:  19    -0.448332609454E+03   -0.37794E-03   -0.36960E-03 26355   0.419E-01    0.955E-02
DAV:  20    -0.448332637778E+03   -0.28325E-04   -0.18714E-04 12855   0.206E-01    0.751E-02
DAV:  21    -0.448332736989E+03   -0.99211E-04   -0.24697E-04 14430   0.285E-01    0.481E-02
DAV:  22    -0.448332855810E+03   -0.11882E-03   -0.15674E-04 11670   0.186E-01    0.368E-02
DAV:  23    -0.448332929946E+03   -0.74136E-04   -0.17272E-04 11835   0.156E-01    0.311E-02
DAV:  24    -0.448332988066E+03   -0.58121E-04   -0.93493E-05  9750   0.118E-01    0.274E-02
DAV:  25    -0.448333099620E+03   -0.11155E-03   -0.22779E-04 12090   0.194E-01    0.266E-02
DAV:  26    -0.448333140692E+03   -0.41072E-04   -0.66045E-05  9885   0.831E-02    0.235E-02
DAV:  27    -0.448333219264E+03   -0.78572E-04   -0.16789E-04 11610   0.176E-01    0.206E-02
DAV:  28    -0.448333284116E+03   -0.64852E-04   -0.16453E-04 11175   0.217E-01    0.177E-02
DAV:  29    -0.448333333232E+03   -0.49116E-04   -0.16830E-04  9855   0.148E-01    0.125E-02
DAV:  30    -0.448333370950E+03   -0.37718E-04   -0.26529E-04 11775   0.142E-01    0.111E-02
DAV:  31    -0.448333420773E+03   -0.49823E-04   -0.37196E-04 13155   0.869E-02    0.846E-03
DAV:  32    -0.448333426857E+03   -0.60847E-05   -0.25978E-05  8325   0.534E-02
   1 F= -.44833343E+03 E0= -.44833343E+03  d E =-.626850E-26  mag=     0.0000
```

Transport needs the bands' slopes within a few kT of each edge, which a uniform mesh smooths over where a valley is narrow. So the levels were found on a 4×4×4 mesh. No band bends sharply enough near an edge to need a finer spacing there. The mesh has 36 distinct k-points. 72 valence and 4 conduction levels come within 1.2 eV of the edges, and BoltzTraP2 fitted each by a Fourier series that reaches 77 Å in real space. The density, the levels and the fit took 6233 s on 60 CPUs (AMD EPYC).

These are the levels in eV that VASP returned at those k-points, beginning with the nearest to either edge. V1 is the highest valence level and C1 the lowest conduction level.

| k | V3 | V2 | V1 | C1 | C2 | C3 |
| --- | --- | --- | --- | --- | --- | --- |
| (0.5, 0.5, 0) | 2.2563 | 2.3133 | 2.3297 | 3.5193 | 3.5200 | 4.3439 |
| (0, 0, 0) | 2.2398 | 2.2801 | 2.2993 | 3.4902 | 3.4933 | 4.3391 |
| (0.25, 0.25, −0.25) | 2.2473 | 2.3103 | 2.3262 | 3.5160 | 3.5181 | 4.3424 |
| (0.5, 0.5, 0.25) | 2.2448 | 2.3078 | 2.3259 | 3.5102 | 3.5103 | 4.3424 |
| (0.25, 0.5, 0) | 2.2476 | 2.3078 | 2.3256 | 3.5140 | 3.5142 | 4.3472 |
| (0.5, 0.25, −0.25) | 2.2429 | 2.3072 | 2.3241 | 3.5149 | 3.5177 | 4.3456 |
| (0.25, 0.25, 0.25) | 2.2303 | 2.2941 | 2.3116 | 3.4959 | 3.4972 | 4.3395 |
| (0.5, 0.5, 0.5) | 2.2245 | 2.3039 | 2.3220 | 3.5000 | 3.5007 | 4.3407 |
| (0.25, 0.25, 0.5) | 2.2376 | 2.3036 | 2.3217 | 3.5068 | 3.5086 | 4.3404 |
| (0, 0.5, 0) | 2.2369 | 2.3007 | 2.3215 | 3.5084 | 3.5095 | 4.3507 |
| (0.25, 0.5, 0.25) | 2.2334 | 2.3017 | 2.3214 | 3.5044 | 3.5053 | 4.3456 |
| (0, 0, 0.5) | 2.2390 | 2.3058 | 2.3212 | 3.5126 | 3.5165 | 4.3408 |
| (0, 0.25, −0.25) | 2.2418 | 2.3023 | 2.3211 | 3.5107 | 3.5122 | 4.3460 |
| (0.25, 0.5, −0.25) | 2.2484 | 2.3035 | 2.3204 | 3.5165 | 3.5166 | 4.3484 |
| (0.5, 0.25, 0.5) | 2.2320 | 2.3003 | 2.3200 | 3.5053 | 3.5085 | 4.3436 |
| (0, 0.25, 0) | 2.2374 | 2.2911 | 2.3104 | 3.5001 | 3.5007 | 4.3450 |
| (0.25, 0, 0.5) | 2.2388 | 2.3011 | 2.3194 | 3.5134 | 3.5143 | 4.3437 |
| (0.25, −0.25, 0.25) | 2.2377 | 2.2978 | 2.3191 | 3.5093 | 3.5127 | 4.3490 |
| (0, 0, 0.25) | 2.2387 | 2.2942 | 2.3108 | 3.5018 | 3.5053 | 4.3400 |
| (0.5, 0, 0.5) | 2.2403 | 2.2952 | 2.3178 | 3.5105 | 3.5162 | 4.3467 |
| (0.25, 0, 0.25) | 2.2383 | 2.2892 | 2.3097 | 3.5021 | 3.5034 | 4.3427 |
| (0, 0.25, 0.25) | 2.2352 | 2.2889 | 2.3052 | 3.5027 | 3.5040 | 4.3457 |
| (0.25, 0.25, 0) | 2.2454 | 2.3000 | 2.3161 | 3.5057 | 3.5073 | 4.3413 |
| (0.25, 0, 0) | 2.2379 | 2.2850 | 2.2983 | 3.5038 | 3.5049 | 4.3444 |
| (0, 0.25, 0.5) | 2.2407 | 2.2994 | 2.3160 | 3.5132 | 3.5153 | 4.3466 |
| (0.25, 0.5, 0.5) | 2.2357 | 2.2975 | 2.3160 | 3.5070 | 3.5075 | 4.3465 |
| (0, 0.5, 0.25) | 2.2398 | 2.2964 | 2.3154 | 3.5108 | 3.5115 | 4.3518 |
| (0.5, 0.25, 0) | 2.2459 | 2.3023 | 2.3145 | 3.5167 | 3.5192 | 4.3473 |
| (0.25, −0.25, 0.5) | 2.2382 | 2.2951 | 2.3140 | 3.5120 | 3.5149 | 4.3496 |
| (0.5, 0.25, 0.25) | 2.2375 | 2.2948 | 2.3103 | 3.5070 | 3.5099 | 4.3453 |
| (0, 0.5, 0.5) | 2.2420 | 2.2922 | 2.3097 | 3.5138 | 3.5140 | 4.3526 |
| (0.25, −0.25, 0) | 2.2387 | 2.2942 | 2.3087 | 3.5102 | 3.5136 | 4.3509 |
| (0.25, 0, −0.25) | 2.2377 | 2.2971 | 2.3089 | 3.5151 | 3.5157 | 4.3454 |
| (0.5, 0, 0.25) | 2.2373 | 2.2930 | 2.3078 | 3.5118 | 3.5174 | 4.3483 |
| (0.25, −0.25, −0.25) | 2.2379 | 2.2917 | 2.3039 | 3.5135 | 3.5164 | 4.3515 |
| (0.5, 0, 0) | 2.2337 | 2.2906 | 2.2975 | 3.5138 | 3.5191 | 4.3500 |

BoltzTraP2 returned 2.3297 eV for the valence band's top and 3.4902 eV for the conduction band's bottom. Their difference is a gap of 1.161 eV, against 1.131 eV in the run that relaxed the cell, which had rVV10 and other settings, and no Hubbard term. The gap is left as it is, with no hybrid's correction.

A series can swing between its points, so 40 further k-points beside the edges were calculated and kept out of the fit:

| k | V1 calculated | V1 fitted | C1 calculated | C1 fitted |
| --- | --- | --- | --- | --- |
| (−0.007, 0.011, 0.018) | 2.2993 | 2.2993 | 3.4903 | 3.4903 |
| (0.039, −0.028, 0.013) | 2.2995 | 2.2995 | 3.4909 | 3.4910 |
| (0.024, 0.071, −0.048) | 2.3021 | 2.3023 | 3.4924 | 3.4925 |
| (0.102, −0.057, −0.088) | 2.2992 | 2.2993 | 3.4974 | 3.4975 |
| (−0.007, 0.011, 0.268) | 2.3115 | 2.3114 | 3.5030 | 3.5031 |
| (0.039, −0.028, 0.263) | 2.3129 | 2.3130 | 3.5023 | 3.5024 |
| (0.024, 0.071, 0.202) | 2.3051 | 2.3050 | 3.4962 | 3.4964 |
| (0.102, −0.057, 0.162) | 2.3069 | 2.3069 | 3.4973 | 3.4975 |
| (−0.007, 0.261, 0.018) | 2.3101 | 2.3101 | 3.5005 | 3.5005 |
| (0.039, 0.222, 0.013) | 2.3087 | 2.3088 | 3.4972 | 3.4973 |
| (0.024, 0.321, −0.048) | 2.3179 | 2.3177 | 3.5053 | 3.5052 |
| (0.102, 0.193, −0.088) | 2.3136 | 2.3137 | 3.5017 | 3.5018 |
| (0.243, 0.261, 0.268) | 2.3122 | 2.3122 | 3.4960 | 3.4960 |
| (0.289, 0.222, 0.263) | 2.3114 | 2.3114 | 3.4973 | 3.4973 |
| (0.274, 0.321, 0.202) | 2.3155 | 2.3154 | 3.4987 | 3.4987 |
| (0.352, 0.193, 0.162) | 2.3078 | 2.3079 | 3.5026 | 3.5026 |
| (0.243, 0.261, −0.232) | 2.3261 | 2.3262 | 3.5157 | 3.5158 |
| (0.289, 0.222, −0.237) | 2.3247 | 2.3247 | 3.5169 | 3.5169 |
| (0.274, 0.321, −0.298) | 2.3273 | 2.3274 | 3.5154 | 3.5154 |
| (0.352, 0.193, −0.338) | 2.3248 | 2.3247 | 3.5157 | 3.5157 |
| (0.243, −0.489, 0.018) | 2.3252 | 2.3252 | 3.5132 | 3.5132 |
| (0.289, 0.472, 0.013) | 2.3270 | 2.3269 | 3.5142 | 3.5142 |
| (0.274, −0.429, −0.048) | 2.3220 | 2.3222 | 3.5160 | 3.5160 |
| (0.352, 0.443, −0.088) | 2.3288 | 2.3287 | 3.5181 | 3.5181 |
| (0.493, 0.261, −0.232) | 2.3245 | 2.3245 | 3.5157 | 3.5157 |
| (−0.461, 0.222, −0.237) | 2.3213 | 2.3212 | 3.5142 | 3.5142 |
| (−0.476, 0.321, −0.298) | 2.3263 | 2.3264 | 3.5113 | 3.5113 |
| (−0.398, 0.193, −0.338) | 2.3203 | 2.3202 | 3.5105 | 3.5104 |
| (0.493, −0.489, 0.018) | 2.3297 | 2.3297 | 3.5192 | 3.5192 |
| (−0.461, 0.472, 0.013) | 2.3291 | 2.3291 | 3.5193 | 3.5193 |
| (−0.476, −0.429, −0.048) | 2.3275 | 2.3275 | 3.5179 | 3.5179 |
| (−0.398, 0.443, −0.088) | 2.3280 | 2.3281 | 3.5164 | 3.5164 |
| (0.493, −0.489, 0.268) | 2.3259 | 2.3259 | 3.5091 | 3.5091 |
| (−0.461, 0.472, 0.263) | 2.3239 | 2.3239 | 3.5103 | 3.5103 |
| (−0.476, −0.429, 0.202) | 2.3288 | 2.3289 | 3.5153 | 3.5153 |
| (−0.398, 0.443, 0.162) | 2.3234 | 2.3234 | 3.5169 | 3.5169 |
| (0.493, −0.489, −0.482) | 2.3220 | 2.3219 | 3.5001 | 3.5001 |
| (−0.461, 0.472, −0.487) | 2.3218 | 2.3218 | 3.5003 | 3.5004 |
| (−0.476, −0.429, 0.452) | 2.3230 | 2.3230 | 3.5018 | 3.5018 |
| (−0.398, 0.443, 0.412) | 2.3192 | 2.3192 | 3.5046 | 3.5047 |

Over all the bands, weighted by how near each level is to its edge, the root mean square miss is 0.4 meV. The series doesn't overshoot the calculated edges.

### Valleys and band edges

A valley is a minimum of a band's distance from the gap. Minima with a barrier of under 15 meV between them count as one valley, which is placed at a point of symmetry if it holds one, and its depth is that of its lowest point. These lie within 0.3 eV of their edge. Copies are those that symmetry makes, less any that are joined in that way, and more copies or bands hold more carriers at the same energy. Each band here holds one electron to a cell, since the two spins are counted apart.

| Carriers | k | Depth (eV) | Copies | Bands |
| --- | --- | --- | --- | --- |
| holes | (0.5, 0.5, 0) | 0.000 | 1 | 1 |
| holes | (0.5, 0.5, 0) | 0.016 | 1 | 1 |
| holes | (0.5, 0.5, 0) | 0.073 | 1 | 1 |
| holes | (0.5, 0.5, 0) | 0.096 | 1 | 1 |
| holes | (0, 0.5, 0) | 0.144 | 1 | 2 |
| holes | (0.5, 0.5, 0.5) | 0.170 | 1 | 2 |
| holes | (0, 0, 0) | 0.205 | 1 | 2 |
| holes | (0, 0.5, 0.5) | 0.229 | 1 | 1 |
| holes | (0.5, 0, 0) | 0.230 | 1 | 1 |
| holes | (0.5, 0, 0) | 0.252 | 1 | 1 |
| electrons | (0, 0, 0) | 0.000 | 1 | 2 |

The highest valence band is 0.03 eV wide among the calculated points, and the lowest conduction band 0.03 eV.

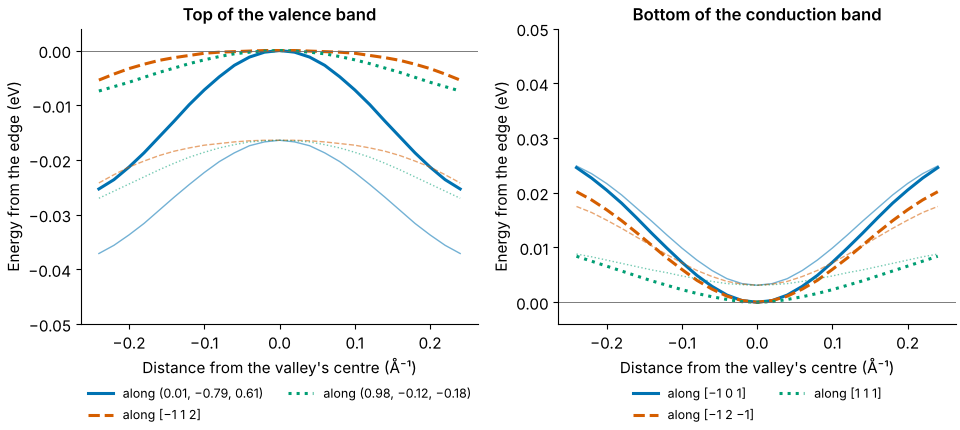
The interpolated bands of Al3Co2Cu9B2P2Cl36 (S399) near each edge, in r²SCAN+U, along the three principal axes of that side's conductivity. Thick lines are the band at the edge, and thin ones any of the next three that come into view. The two panels have their own scales.

The band at the holes' edge, in eV from that edge, through k = (0.5, 0.5, 0):

| Distance (Å⁻¹) | Along (0.01, −0.79, 0.61) | Along [−1 1 2] | Along (0.98, −0.12, −0.18) |
| --- | --- | --- | --- |
| −0.24 | −0.0253 | −0.0054 | −0.0074 |
| −0.22 | −0.0236 | −0.0043 | −0.0066 |
| −0.20 | −0.0213 | −0.0033 | −0.0058 |
| −0.18 | −0.0187 | −0.0025 | −0.0049 |
| −0.16 | −0.0158 | −0.0018 | −0.0040 |
| −0.14 | −0.0129 | −0.0013 | −0.0032 |
| −0.12 | −0.0099 | −0.0009 | −0.0024 |
| −0.10 | −0.0072 | −0.0005 | −0.0017 |
| −0.08 | −0.0048 | −0.0003 | −0.0011 |
| −0.06 | −0.0027 | −0.0002 | −0.0006 |
| −0.04 | −0.0012 | −0.0001 | −0.0003 |
| −0.02 | −0.0003 | 0.0000 | −0.0001 |
| 0.00 | 0.0000 | 0.0000 | 0.0000 |
| 0.02 | −0.0003 | 0.0000 | −0.0001 |
| 0.04 | −0.0012 | −0.0001 | −0.0003 |
| 0.06 | −0.0027 | −0.0002 | −0.0006 |
| 0.08 | −0.0048 | −0.0003 | −0.0011 |
| 0.10 | −0.0072 | −0.0005 | −0.0017 |
| 0.12 | −0.0099 | −0.0009 | −0.0024 |
| 0.14 | −0.0129 | −0.0013 | −0.0032 |
| 0.16 | −0.0158 | −0.0018 | −0.0040 |
| 0.18 | −0.0187 | −0.0025 | −0.0049 |
| 0.20 | −0.0213 | −0.0033 | −0.0058 |
| 0.22 | −0.0236 | −0.0043 | −0.0066 |
| 0.24 | −0.0253 | −0.0054 | −0.0074 |

Its rise is its mean move away from the gap at ±0.04 Å⁻¹, and a parabola has m/mₑ = 3.81 eV Å² × k² over that rise. These masses are the fitted series' at this one point, and the next section's average over all the warm carriers. A rise that is smaller than the fit's miss of 0.4 meV gives only a rough one.

| Along | Rise (meV) | Mass (mₑ) |
| --- | --- | --- |
| (0.01, −0.79, 0.61) | 1.20 | 5.1 |
| [−1 1 2] | 0.10 | flat |
| (0.98, −0.12, −0.18) | 0.30 | 20 |

The band at the electrons' edge, in eV from that edge, through k = (0, 0, 0):

| Distance (Å⁻¹) | Along [−1 0 1] | Along [−1 2 −1] | Along [1 1 1] |
| --- | --- | --- | --- |
| −0.24 | 0.0246 | 0.0202 | 0.0084 |
| −0.22 | 0.0227 | 0.0187 | 0.0075 |
| −0.20 | 0.0205 | 0.0169 | 0.0066 |
| −0.18 | 0.0181 | 0.0149 | 0.0057 |
| −0.16 | 0.0154 | 0.0127 | 0.0048 |
| −0.14 | 0.0126 | 0.0104 | 0.0039 |
| −0.12 | 0.0099 | 0.0081 | 0.0031 |
| −0.10 | 0.0073 | 0.0060 | 0.0023 |
| −0.08 | 0.0049 | 0.0040 | 0.0016 |
| −0.06 | 0.0029 | 0.0024 | 0.0010 |
| −0.04 | 0.0013 | 0.0011 | 0.0005 |
| −0.02 | 0.0003 | 0.0003 | 0.0001 |
| 0.00 | 0.0000 | 0.0000 | 0.0000 |
| 0.02 | 0.0003 | 0.0003 | 0.0001 |
| 0.04 | 0.0013 | 0.0011 | 0.0005 |
| 0.06 | 0.0029 | 0.0024 | 0.0010 |
| 0.08 | 0.0049 | 0.0040 | 0.0016 |
| 0.10 | 0.0073 | 0.0060 | 0.0023 |
| 0.12 | 0.0099 | 0.0081 | 0.0031 |
| 0.14 | 0.0126 | 0.0104 | 0.0039 |
| 0.16 | 0.0154 | 0.0127 | 0.0048 |
| 0.18 | 0.0181 | 0.0149 | 0.0057 |
| 0.20 | 0.0205 | 0.0169 | 0.0066 |
| 0.22 | 0.0227 | 0.0187 | 0.0075 |
| 0.24 | 0.0246 | 0.0202 | 0.0084 |

Its rises and masses are found in the same way.

| Along | Rise (meV) | Mass (mₑ) |
| --- | --- | --- |
| [−1 0 1] | 1.30 | 4.7 |
| [−1 2 −1] | 1.10 | 5.5 |
| [1 1 1] | 0.50 | 12 |

### Effective masses

The mass that counts for conduction averages over every valley and band that the carriers occupy. With one time τ between collisions, σ = ne²τ/m, so the calculated σ/τ and n give the tensor 1/m without any knowledge of τ.

For holes at 300 K, BoltzTraP2 returned these densities and conductivities, with σ/τ in 10¹⁶ S/(m s):

| Fermi level into the band (eV) | Holes per cm³ | xx | xy | xz | yy | yz | zz |
| --- | --- | --- | --- | --- | --- | --- | --- |
| −0.280 | 1.46×10¹⁶ | 0.0002 | 0.0000 | 0.0000 | 0.0008 | −0.0004 | 0.0006 |
| −0.260 | 3.17×10¹⁶ | 0.0005 | 0.0000 | 0.0001 | 0.0017 | −0.0008 | 0.0013 |
| −0.240 | 6.87×10¹⁶ | 0.0011 | 0.0000 | 0.0001 | 0.0038 | −0.0017 | 0.0029 |
| −0.220 | 1.49×10¹⁷ | 0.0023 | 0.0001 | 0.0003 | 0.0082 | −0.0037 | 0.0062 |
| −0.200 | 3.23×10¹⁷ | 0.0050 | 0.0002 | 0.0005 | 0.0177 | −0.0080 | 0.0134 |
| −0.180 | 6.99×10¹⁷ | 0.0107 | 0.0004 | 0.0012 | 0.0383 | −0.0174 | 0.0291 |
| −0.160 | 1.51×10¹⁸ | 0.0232 | 0.0008 | 0.0026 | 0.0830 | −0.0376 | 0.0629 |
| −0.140 | 3.28×10¹⁸ | 0.0503 | 0.0018 | 0.0055 | 0.1794 | −0.0812 | 0.1361 |
| −0.120 | 7.09×10¹⁸ | 0.1084 | 0.0039 | 0.0119 | 0.3868 | −0.1751 | 0.2936 |
| −0.100 | 1.53×10¹⁹ | 0.2326 | 0.0084 | 0.0254 | 0.8291 | −0.3752 | 0.6298 |
| −0.080 | 3.27×10¹⁹ | 0.4930 | 0.0181 | 0.0535 | 1.7547 | −0.7930 | 1.3349 |
| −0.060 | 6.92×10¹⁹ | 1.0191 | 0.0387 | 0.1084 | 3.6163 | −1.6296 | 2.7595 |

Between those rows, the 1.0×10¹⁷ holes per cm³ of a net doping of 10¹⁷ have this σ/τ, in the same unit:

```
    0.001536     0.000055     0.000169
    0.000055     0.005481    -0.002483
    0.000169    -0.002483     0.004158
```

Dividing by ne²/mₑ = 0.2818, also in that unit, gives 1/m in 1/mₑ:

```
    0.00545     0.00019     0.00060
    0.00019     0.01945    -0.00881
    0.00060    -0.00881     0.01476
```

Its principal masses are over 30 along (−0.01, 0.79, −0.61), over 30 along [−1 1 2] and over 30 along (0.98, −0.12, −0.18). The conductivity mass of grains side by side is their harmonic mean, 75.6 mₑ, which says only that the band is flat and its carriers are localised. The Fermi level lies 0.230 eV from the edge, inside the gap, where one parabolic band of free electrons would hold 3.40×10¹⁵ per cm³. The density-of-states mass is therefore (1.00×10¹⁷/3.40×10¹⁵)^(2/3) = 9.54 mₑ.

With four different tenths of the k-points left out of the fit, though never the two at the edges, the conductivity mass is 76.23, 76.09, 76.39 and 77.12. Its largest change, 1.5 mₑ, is taken as the error from the sampling.

For electrons at 300 K, BoltzTraP2 returned these densities and conductivities, with σ/τ in 10¹⁶ S/(m s):

| Fermi level into the band (eV) | Electrons per cm³ | xx | xy | xz | yy | yz | zz |
| --- | --- | --- | --- | --- | --- | --- | --- |
| −0.281 | 1.46×10¹⁶ | 0.0004 | −0.0002 | −0.0003 | 0.0003 | 0.0000 | 0.0007 |
| −0.261 | 3.17×10¹⁶ | 0.0008 | −0.0004 | −0.0006 | 0.0007 | −0.0001 | 0.0014 |
| −0.241 | 6.87×10¹⁶ | 0.0017 | −0.0008 | −0.0013 | 0.0015 | −0.0001 | 0.0031 |
| −0.221 | 1.49×10¹⁷ | 0.0036 | −0.0018 | −0.0027 | 0.0032 | −0.0003 | 0.0067 |
| −0.201 | 3.23×10¹⁷ | 0.0079 | −0.0039 | −0.0059 | 0.0069 | −0.0007 | 0.0146 |
| −0.181 | 6.99×10¹⁷ | 0.0171 | −0.0085 | −0.0128 | 0.0149 | −0.0015 | 0.0316 |
| −0.161 | 1.51×10¹⁸ | 0.0370 | −0.0185 | −0.0278 | 0.0323 | −0.0032 | 0.0683 |
| −0.141 | 3.28×10¹⁸ | 0.0800 | −0.0400 | −0.0601 | 0.0699 | −0.0070 | 0.1478 |
| −0.121 | 7.09×10¹⁸ | 0.1725 | −0.0862 | −0.1296 | 0.1507 | −0.0150 | 0.3186 |
| −0.101 | 1.53×10¹⁹ | 0.3696 | −0.1846 | −0.2776 | 0.3227 | −0.0321 | 0.6826 |
| −0.081 | 3.27×10¹⁹ | 0.7811 | −0.3900 | −0.5872 | 0.6813 | −0.0674 | 1.4428 |
| −0.061 | 6.92×10¹⁹ | 1.6047 | −0.8008 | −1.2084 | 1.3965 | −0.1371 | 2.9650 |

Between those rows, the 1.0×10¹⁷ electrons per cm³ of a net doping of 10¹⁷ have this σ/τ, in the same unit:

```
    0.002447    -0.001222    -0.001837
   -0.001222     0.002138    -0.000213
   -0.001837    -0.000213     0.004518
```

Dividing by ne²/mₑ = 0.2818, also in that unit, gives 1/m in 1/mₑ:

```
    0.00868    -0.00434    -0.00652
   -0.00434     0.00759    -0.00076
   -0.00652    -0.00076     0.01603
```

Its principal masses are over 30 along [−1 0 1], over 30 along [−1 2 −1] and over 30 along [1 1 1]. The conductivity mass of grains side by side is their harmonic mean, 92.9 mₑ, which says only that the band is flat and its carriers are localised. The Fermi level lies 0.231 eV from the edge, inside the gap, where one parabolic band of free electrons would hold 3.33×10¹⁵ per cm³. The density-of-states mass is therefore (1.00×10¹⁷/3.33×10¹⁵)^(2/3) = 9.66 mₑ.

With four different tenths of the k-points left out of the fit, though never the two at the edges, the conductivity mass is 93.24, 93.06, 93.51 and 93.23. Its largest change, 0.64 mₑ, is taken as the error from the sampling. BoltzTraP2's four fits and sums, for both carriers, took 19 s on 4 CPUs (AMD EPYC).

Hotter carriers reach further from the edge, where a band is no longer a parabola and other valleys begin:

| Carriers | T (K) | Lightest | Middle | Heaviest | Conductivity mass | Density-of-states mass |
| --- | --- | --- | --- | --- | --- | --- |
| holes | 300 | over 30 | over 30 | over 30 | over 30 | 9.54 |
| holes | 600 | over 30 | over 30 | over 30 | over 30 | 7.30 |
| holes | 900 | over 30 | over 30 | over 30 | over 30 | 6.52 |
| electrons | 300 | over 30 | over 30 | over 30 | over 30 | 9.66 |
| electrons | 600 | over 30 | over 30 | over 30 | over 30 | 6.13 |
| electrons | 900 | over 30 | over 30 | over 30 | over 30 | 4.44 |

### The undoped crystal

A band holds carriers as N = 2(m kT/2πħ²)^(3/2) levels at its edge would, with m the density-of-states mass above. Heat then excites nᵢ = √(N_c N_v) exp(−E_g/2kT) of each kind. The gap is 1.161 eV, as these bands have it, and is kept at its value for atoms at rest.

| T (K) | N_c (per cm³) | N_v (per cm³) | E_g/2kT | nᵢ (per cm³) | Fermi level above the valence top (eV) |
| --- | --- | --- | --- | --- | --- |
| 300 | 7.53×10²⁰ | 7.39×10²⁰ | 22.45 | 1.33×10¹¹ | 0.580 |
| 600 | 1.08×10²¹ | 1.40×10²¹ | 11.22 | 1.64×10¹⁶ | 0.587 |
| 900 | 1.22×10²¹ | 2.17×10²¹ | 7.48 | 9.17×10¹⁷ | 0.603 |

### Limits

A mass's error bar is its largest change when a tenth of the k-points is left out of the fit. That covers the sampling alone, and not the functional or the model. Any open shell's filling is the one in which the run settled, and wasn't compared with others. No Boltzmann mobility is given. Moments that heat has disordered would scatter the carriers and change their bands, which this calculation leaves out. Whether the crystal can be doped is a question for its defects.

## Thermoelectric transport in Al3Co2Cu9B2P2Cl36 (S399)

The bands are VASP's, in r²SCAN, with a Hubbard U where the polymorph has one.

The values are those of state S399, which stands for the polymorph. The bands, and any rates of scattering, are those of the calculation of the carriers.

### From the bands alone

The Seebeck coefficient S is the mean entropy that a carrier takes with it, over its charge. It depends on how the time between collisions changes with energy, and not on its size, so with few carriers, all of one kind, the bands nearly settle it. Rigid bands are filled to each doping. Two simple models show how much it hangs on the scattering: one time for all carriers, and a rate in proportion to the density of states, as sound waves give. σ/τ is the conductivity for each second of that one time. A mean S is tr(σS)/tr σ, in which each direction counts by its conductivity, so off-diagonal terms can put it outside the three entries shown. The second model's rate can turn the sign of S, which is that model's doing and no prediction. Where heat excites about as many carriers as the doping gives, electrons and holes cancel in S, which then hangs on the gap and on the ratio of their times.

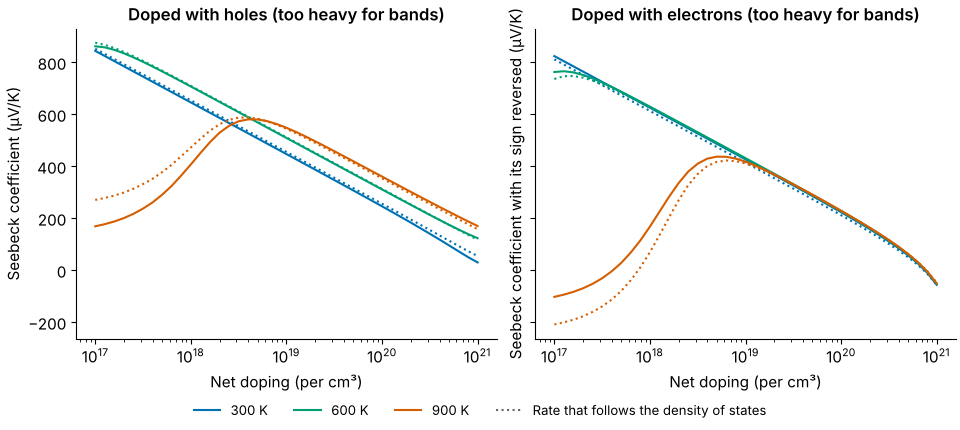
The Seebeck coefficient of Al3Co2Cu9B2P2Cl36 (S399) from its bands alone, for grains side by side. Solid lines give every carrier the same time between collisions, and dotted ones a rate of scattering in proportion to the density of states. Where the carriers are too heavy for bands, the values are only formal.

With holes, which are too heavy for band transport, so that these are formal values, BoltzTraP2's sums give the following, with S in μV/K:

| T (K) | Net doping per cm³ | Fermi level into the band (eV) | S xx | S yy | S zz | Mean S | Mean S in the second model | σ/τ (S/(m s)) |
| --- | --- | --- | --- | --- | --- | --- | --- | --- |
| 300 | 10¹⁷ | −0.230 | +851 | +845 | +855 | +844 | +852 | 3.73×10¹³ |
| 300 | 3×10¹⁷ | −0.202 | +756 | +750 | +761 | +749 | +757 | 1.12×10¹⁴ |
| 300 | 10¹⁸ | −0.171 | +653 | +646 | +657 | +646 | +654 | 3.72×10¹⁴ |
| 300 | 3×10¹⁸ | −0.142 | +558 | +552 | +562 | +551 | +559 | 1.12×10¹⁵ |
| 300 | 10¹⁹ | −0.111 | +454 | +448 | +458 | +447 | +455 | 3.70×10¹⁵ |
| 300 | 3×10¹⁹ | −0.082 | +359 | +353 | +363 | +352 | +360 | 1.10×10¹⁶ |
| 300 | 10²⁰ | −0.050 | +253 | +247 | +257 | +246 | +256 | 3.49×10¹⁶ |
| 300 | 3×10²⁰ | −0.018 | +155 | +147 | +158 | +145 | +159 | 9.12×10¹⁶ |
| 300 | 10²¹ | +0.030 | +47 | +34 | +46 | +30 | +54 | 1.73×10¹⁷ |
| 600 | 10¹⁷ | −0.492 | +853 | +879 | +850 | +862 | +875 | 1.91×10¹³ |
| 600 | 3×10¹⁷ | −0.437 | +824 | +808 | +814 | +806 | +810 | 5.49×10¹³ |
| 600 | 10¹⁸ | −0.374 | +729 | +707 | +717 | +707 | +709 | 1.82×10¹⁴ |
| 600 | 3×10¹⁸ | −0.318 | +635 | +613 | +623 | +613 | +615 | 5.45×10¹⁴ |
| 600 | 10¹⁹ | −0.255 | +531 | +509 | +519 | +509 | +511 | 1.81×10¹⁵ |
| 600 | 3×10¹⁹ | −0.198 | +437 | +414 | +425 | +414 | +417 | 5.40×10¹⁵ |
| 600 | 10²⁰ | −0.134 | +334 | +310 | +321 | +311 | +313 | 1.75×10¹⁶ |
| 600 | 3×10²⁰ | −0.074 | +242 | +216 | +227 | +217 | +218 | 4.85×10¹⁶ |
| 600 | 10²¹ | +0.003 | +153 | +119 | +129 | +123 | +117 | 1.25×10¹⁷ |
| 900 | 10¹⁷ | −0.598 | +149 | +428 | +111 | +169 | +270 | 1.99×10¹⁴ |
| 900 | 3×10¹⁷ | −0.590 | +201 | +463 | +171 | +232 | +327 | 2.03×10¹⁴ |
| 900 | 10¹⁸ | −0.562 | +361 | +547 | +347 | +407 | +472 | 2.36×10¹⁴ |
| 900 | 3×10¹⁸ | −0.504 | +560 | +603 | +545 | +570 | +586 | 4.12×10¹⁴ |
| 900 | 10¹⁹ | −0.417 | +571 | +547 | +548 | +548 | +544 | 1.20×10¹⁵ |
| 900 | 3×10¹⁹ | −0.332 | +490 | +458 | +466 | +463 | +456 | 3.55×10¹⁵ |
| 900 | 10²⁰ | −0.237 | +388 | +355 | +364 | +360 | +353 | 1.16×10¹⁶ |
| 900 | 3×10²⁰ | −0.148 | +296 | +261 | +270 | +267 | +259 | 3.32×10¹⁶ |
| 900 | 10²¹ | −0.043 | +200 | +162 | +170 | +170 | +158 | 9.54×10¹⁶ |

With four different tenths of the k-points left out of the fit, the mean S at 300 K and 10¹⁹ holes per cm³ is +446.8, +446.4, +446.5 and +446.4.

With electrons, which are too heavy for band transport, so that these are formal values, BoltzTraP2's sums give the following, with S in μV/K:

| T (K) | Net doping per cm³ | Fermi level into the band (eV) | S xx | S yy | S zz | Mean S | Mean S in the second model | σ/τ (S/(m s)) |
| --- | --- | --- | --- | --- | --- | --- | --- | --- |
| 300 | 10¹⁷ | −0.231 | −823 | −819 | −824 | −824 | −811 | 3.03×10¹³ |
| 300 | 3×10¹⁷ | −0.202 | −729 | −725 | −730 | −729 | −717 | 9.10×10¹³ |
| 300 | 10¹⁸ | −0.171 | −625 | −621 | −626 | −625 | −613 | 3.03×10¹⁴ |
| 300 | 3×10¹⁸ | −0.143 | −530 | −526 | −531 | −531 | −518 | 9.08×10¹⁴ |
| 300 | 10¹⁹ | −0.112 | −426 | −422 | −427 | −427 | −414 | 3.01×10¹⁵ |
| 300 | 3×10¹⁹ | −0.083 | −330 | −326 | −331 | −331 | −318 | 8.89×10¹⁵ |
| 300 | 10²⁰ | −0.050 | −223 | −219 | −223 | −223 | −211 | 2.81×10¹⁶ |
| 300 | 3×10²⁰ | −0.018 | −116 | −112 | −116 | −116 | −106 | 7.08×10¹⁶ |
| 300 | 10²¹ | +0.035 | +55 | +61 | +56 | +56 | +57 | 9.73×10¹⁶ |
| 600 | 10¹⁷ | −0.479 | −731 | −624 | −765 | −763 | −736 | 1.55×10¹³ |
| 600 | 3×10¹⁷ | −0.423 | −722 | −705 | −726 | −726 | −719 | 4.42×10¹³ |
| 600 | 10¹⁸ | −0.361 | −629 | −625 | −629 | −629 | −625 | 1.46×10¹⁴ |
| 600 | 3×10¹⁸ | −0.304 | −535 | −533 | −535 | −535 | −531 | 4.38×10¹⁴ |
| 600 | 10¹⁹ | −0.242 | −431 | −429 | −431 | −431 | −427 | 1.45×10¹⁵ |
| 600 | 3×10¹⁹ | −0.184 | −336 | −333 | −335 | −335 | −331 | 4.30×10¹⁵ |
| 600 | 10²⁰ | −0.119 | −228 | −225 | −228 | −228 | −224 | 1.36×10¹⁶ |
| 600 | 3×10²⁰ | −0.055 | −121 | −118 | −120 | −120 | −117 | 3.49×10¹⁶ |
| 600 | 10²¹ | +0.049 | +52 | +55 | +52 | +52 | +51 | 5.02×10¹⁶ |
| 900 | 10¹⁷ | −0.554 | +97 | +389 | +50 | +103 | +209 | 1.97×10¹⁴ |
| 900 | 3×10¹⁷ | −0.545 | +46 | +345 | −10 | +36 | +145 | 1.97×10¹⁴ |
| 900 | 10¹⁸ | −0.517 | −113 | +177 | −193 | −168 | −69 | 2.14×10¹⁴ |
| 900 | 3×10¹⁸ | −0.459 | −345 | −192 | −408 | −404 | −362 | 3.44×10¹⁴ |
| 900 | 10¹⁹ | −0.371 | −407 | −383 | −418 | −418 | −411 | 9.75×10¹⁴ |
| 900 | 3×10¹⁹ | −0.286 | −334 | −330 | −335 | −335 | −333 | 2.84×10¹⁵ |
| 900 | 10²⁰ | −0.189 | −229 | −227 | −229 | −229 | −227 | 8.99×10¹⁵ |
| 900 | 3×10²⁰ | −0.092 | −122 | −120 | −122 | −122 | −121 | 2.31×10¹⁶ |
| 900 | 10²¹ | +0.064 | +51 | +53 | +51 | +51 | +48 | 3.36×10¹⁶ |

With four different tenths of the k-points left out of the fit, the mean S at 300 K and 10¹⁹ electrons per cm³ is −426.5, −426.5, −426.4 and −426.5.

### Limits

The error bar on a Seebeck coefficient from the bands alone is its largest change when a tenth of the k-points is left out of the fit. That covers the sampling alone, and not the functional or the model. U − J is 2.7 eV on Co d, as fixed by matching HSE06's moment in this compound. The moments were started opposed, as in the lowest of the calculated orders that fit this cell, and the cell ended with 0.0 μB. That state is kept at every temperature. Any open shell's filling is the one in which the run settled, and wasn't compared with others. No power factor is given. Moments that heat has disordered would scatter the carriers and change their bands, which this calculation leaves out. The holes are so heavy that they may hop, and the Seebeck coefficient of a band then doesn't apply. The electrons are so heavy that they may hop, and the Seebeck coefficient of a band then doesn't apply. The bands are taken as rigid, and as they are at 0 K. Whether the crystal can be doped so far, or survives these temperatures, isn't decided here.
